# Simulated properties of AlAg10B5Se6S8, polymorph F2

The nominal charges in AlAg10B5Se6S8 are Al +3, Ag +1, B +3, Se -2 and S -2. A structure search gave the polymorphs and their orderings their names. “The learned potential” is the interatomic potential of that search. Our DFT code, like VASP, is a plane-wave DFT code. These logs supplement a report on the compound, whose other calculations supply the inputs that aren't derived here.

F2-1, one ordering of polymorph F2, as relaxed in r²SCAN+rVV10 with no U, in fractional coordinates:
P1; a 8.226, b 12.324, c 12.729, α 106.2, β 99.9, γ 101.4
Al 0.313 0.074 0.545
Al 0.778 0.581 0.021
Ag 0.706 0.911 0.589
Ag 0.790 0.124 0.507
Ag 0.046 0.180 0.350
Ag 0.498 0.733 0.669
Ag 0.950 0.919 0.097
Ag 0.396 0.831 0.369
Ag 0.002 0.787 0.699
Ag 0.946 0.835 0.321
Ag 0.471 0.230 0.390
Ag 0.877 0.539 0.739
Ag 0.194 0.419 0.093
Ag 0.246 0.619 0.005
Ag 0.142 0.748 0.487
Ag 0.922 0.258 0.153
Ag 0.462 0.407 0.593
Ag 0.624 0.242 0.967
Ag 0.534 0.295 0.185
Ag 0.429 0.348 0.825
Ag 0.085 0.779 0.926
Ag 0.806 0.320 0.810
B 0.815 0.007 0.875
B 0.049 0.077 0.728
B 0.031 0.485 0.494
B 0.663 0.003 0.232
B 0.705 0.577 0.444
B 0.315 0.510 0.368
B 0.541 0.579 0.220
B 0.522 0.990 0.003
B 0.153 0.509 0.725
B 0.202 0.085 0.953
Se 0.395 0.916 0.591
Se 0.780 0.829 0.826
Se 0.212 0.020 0.347
Se 0.724 0.178 0.282
Se 0.575 0.229 0.609
Se 0.833 0.753 0.484
Se 0.877 0.415 0.038
Se 0.264 0.332 0.287
Se 0.627 0.548 0.833
Se 0.243 0.681 0.768
Se 0.036 0.731 0.115
Se 0.323 0.262 0.982
S 0.324 0.009 0.039
S 0.622 0.910 0.086
S 0.097 0.136 0.619
S 0.683 0.935 0.338
S 0.189 0.009 0.798
S 0.594 0.031 0.891
S 0.850 0.090 0.766
S 0.499 0.566 0.498
S 0.822 0.489 0.519
S 0.142 0.412 0.579
S 0.558 0.625 0.100
S 0.125 0.438 0.828
S 0.691 0.514 0.285
S 0.099 0.536 0.387
S 0.353 0.604 0.271
S 0.994 0.082 0.008
Al has 4 Se/S at 2.30–2.42 Å; Ag has 3 or 4 Se/S at 2.45–3.09 Å (uncounted ones from 3.07); B has 3 or 4 Se/S at 1.78–2.11 Å.
By those neighbours, no two Al share an anion; the Ag polyhedra share corners and edges with one another and form a three-dimensional network; the B polyhedra share corners with one another and form chains. All the bonds between cations and anions together form a three-dimensional network.

F2-37, an ordering of polymorph F2, as relaxed in r²SCAN+rVV10 with no U, in fractional coordinates:
P1; a 8.267, b 12.315, c 12.712, α 106.5, β 99.8, γ 101.3
Al 0.311 0.072 0.545
Al 0.778 0.580 0.019
Ag 0.694 0.906 0.586
Ag 0.793 0.122 0.509
Ag 0.049 0.180 0.344
Ag 0.488 0.729 0.679
Ag 0.952 0.916 0.097
Ag 0.397 0.831 0.369
Ag 0.005 0.783 0.700
Ag 0.940 0.835 0.319
Ag 0.461 0.228 0.390
Ag 0.869 0.531 0.738
Ag 0.192 0.417 0.092
Ag 0.255 0.620 0.011
Ag 0.137 0.747 0.478
Ag 0.906 0.274 0.165
Ag 0.464 0.409 0.595
Ag 0.628 0.238 0.964
Ag 0.539 0.293 0.185
Ag 0.438 0.343 0.821
Ag 0.101 0.780 0.927
Ag 0.809 0.313 0.807
B 0.809 0.003 0.870
B 0.049 0.076 0.727
B 0.033 0.487 0.495
B 0.663 0.004 0.233
B 0.705 0.578 0.445
B 0.317 0.510 0.369
B 0.544 0.580 0.222
B 0.524 0.990 0.001
B 0.157 0.521 0.727
B 0.211 0.090 0.952
Se 0.388 0.912 0.591
Se 0.782 0.827 0.823
Se 0.210 0.016 0.346
Se 0.724 0.179 0.290
Se 0.572 0.227 0.608
Se 0.834 0.754 0.487
Se 0.877 0.414 0.034
Se 0.266 0.332 0.284
Se 0.622 0.548 0.834
Se 0.037 0.729 0.113
Se 0.331 0.265 0.980
Se 0.994 0.090 0.016
S 0.329 0.012 0.039
S 0.624 0.911 0.086
S 0.097 0.137 0.620
S 0.682 0.933 0.338
S 0.189 0.009 0.797
S 0.589 0.026 0.885
S 0.848 0.087 0.763
S 0.500 0.568 0.500
S 0.824 0.490 0.521
S 0.234 0.680 0.764
S 0.146 0.418 0.583
S 0.564 0.629 0.104
S 0.122 0.449 0.829
S 0.691 0.514 0.286
S 0.099 0.535 0.385
S 0.355 0.603 0.270
Al has 4 Se/S at 2.31–2.42 Å; Ag has 2 to 4 Se/S at 2.46–3.05 Å (uncounted ones from 3.12); B has 3 or 4 Se/S at 1.79–2.10 Å.
By those neighbours, no two Al share an anion; the Ag polyhedra share corners and edges with one another and form a three-dimensional network; the B polyhedra share corners with one another and form chains. All the bonds between cations and anions together form a three-dimensional network.

A calculation below may use another cell or other axes, or relax the structure again.

## Charges and bonding of AlAg10B5Se6S8 in polymorph F2

Values are for ordering F2-1 (P1) alone. It stands for 94% of this polymorph's weight at 300 K, which includes any orderings that have no DFT of their own.

Bader's analysis divides space at the surfaces across which the electron density has no gradient, so that each nucleus has a basin. The basins were found in the density of all electrons, rebuilt from the projector-augmented waves, with the weights of Yu and Trinkle in critic2. The smooth valence density was then added up in them, since a grid can't resolve the cusps at the nuclei.

The cell has 60 atoms, and these vectors in Å, which fix the axes x, y and z and all fractional coordinates: a₁ = (8.2261, -0.0263, -0.0047); a₂ = (-2.3902, 12.0901, 0.0040); a₃ = (-2.1935, -4.0521, 11.8655). The density is that of r²SCAN+rVV10 in VASP at 600 eV, on a 2×2×2 mesh of k-points, and is tabulated on a grid of 144×216×216 points.

```
       N       E                     dE             d eps       ncg     rms          rms(c)
DAV:   1    -0.775335397847E+03   -0.77534E+03   -0.16432E+01  8024   0.154E+01    0.549E+00
DAV:   2    -0.774961342703E+03    0.37406E+00   -0.15851E+00  8376   0.892E+00    0.358E+00
DAV:   3    -0.774977946886E+03   -0.16604E-01   -0.51578E-01  8648   0.209E+00    0.178E+00
DAV:   4    -0.774979504723E+03   -0.15578E-02   -0.13565E-01  8200   0.258E+00    0.820E-01
DAV:   5    -0.774976443992E+03    0.30607E-02   -0.33082E-02  8080   0.135E+00    0.151E-01
DAV:   6    -0.774976444375E+03   -0.38215E-06   -0.31385E-03  8984   0.266E-01    0.117E-01
DAV:   7    -0.774976468691E+03   -0.24317E-04   -0.52744E-04  8000   0.724E-02    0.429E-02
DAV:   8    -0.774976460324E+03    0.83674E-05   -0.58302E-05  4760   0.432E-02
   1 F= -.77497646E+03 E0= -.77497646E+03  d E =-.651043E-70
```

This is critic2's table, with the atoms in order of atomic number. Volumes are in bohr³, each of 0.14818 Å³. The last column has the valence electrons in each basin, and the columns cp, ncp and mult, which label the sites, aren't used. Nor are Pop and Lap, the sums of the whole density and its Laplacian, which the cusps spoil.

```
* Integrated atomic properties
# Integrable properties 1 to 4
# Id   cp   ncp   Name  Z   mult     Volume            Pop             Lap          electrons
  1    1    1      B    5   --   3.03487641E+01  3.61288547E+00  1.91861158E-02  1.61466211E+00
  2    2    2      B    5   --   2.83112610E+01  3.27251160E+00 -2.89056343E-02  1.27507922E+00
  3    3    3      B    5   --   2.91971878E+01  3.27458795E+00 -8.52805302E-02  1.27758377E+00
  4    4    4      B    5   --   3.79227083E+01  3.51826556E+00  9.71216096E-02  1.52104018E+00
  5    5    5      B    5   --   3.03426324E+01  3.57059914E+00 -3.35658815E-02  1.57224871E+00
  6    6    6      B    5   --   2.87775957E+01  3.55070511E+00 -1.71731497E-02  1.55362837E+00
  7    7    7      B    5   --   2.81990648E+01  3.27059723E+00 -3.55048213E-02  1.27091869E+00
  8    8    8      B    5   --   3.05038952E+01  3.29276358E+00  4.63089628E-03  1.29504720E+00
  9    9    9      B    5   --   3.38982757E+01  3.63698631E+00  9.21422353E-01  1.63821104E+00
  10   10   10     B    5   --   3.01616786E+01  3.56729667E+00  1.01883553E-01  1.56844497E+00
  11   11   11     Al   13  --   4.21886453E+01  1.08123024E+01  5.44381155E-02  8.15655112E-01
  12   12   12     Al   13  --   4.24151245E+01  1.06963928E+01 -2.65270272E-01  8.15522838E-01
  13   13   13     S    16  --   1.74008009E+02  1.69201036E+01  1.26581361E-01  7.13023579E+00
  14   14   14     S    16  --   1.81981425E+02  1.68819425E+01 -9.98040480E-01  7.15119302E+00
  15   15   15     S    16  --   1.89689826E+02  1.71548525E+01  1.80474960E+00  7.26530329E+00
  16   16   16     S    16  --   1.67777271E+02  1.71769353E+01 -4.54097562E-01  7.03345240E+00
  17   17   17     S    16  --   1.58348201E+02  1.72174597E+01 -6.56204131E-01  7.12679007E+00
  18   18   18     S    16  --   1.58328148E+02  1.68376037E+01  1.74657494E-01  7.09423686E+00
  19   19   19     S    16  --   1.52711070E+02  1.68160966E+01 -3.08587509E+00  7.08897959E+00
  20   20   20     S    16  --   1.44402107E+02  1.68649161E+01  1.65577349E-01  7.04304068E+00
  21   21   21     S    16  --   1.60850987E+02  1.69111483E+01 -3.20800000E-01  7.11595773E+00
  22   22   22     S    16  --   1.66621314E+02  1.71428180E+01 -3.77912511E-01  7.14878520E+00
  23   23   23     S    16  --   1.90387535E+02  1.71641247E+01  3.71138315E-01  7.26330140E+00
  24   24   24     S    16  --   1.61307501E+02  1.71124331E+01 -2.08538512E+00  6.99031714E+00
  25   25   25     S    16  --   1.63205624E+02  1.69304847E+01 -5.45678269E-02  7.10927566E+00
  26   26   26     S    16  --   1.61281104E+02  1.69744102E+01  4.30276823E-02  7.12112168E+00
  27   27   27     S    16  --   1.49574840E+02  1.68865591E+01 -7.99449600E-01  7.08853481E+00
  28   28   28     S    16  --   1.49275091E+02  1.68930885E+01  3.49789762E-02  7.03223058E+00
  29   29   29     Se   34  --   1.85406784E+02  3.59772867E+01  4.98346168E+00  6.87927858E+00
  30   30   30     Se   34  --   1.71661570E+02  3.49995404E+01 -1.31213546E+00  6.57580890E+00
  31   31   31     Se   34  --   2.04283903E+02  3.38951576E+01 -3.72839926E-01  6.99174705E+00
  32   32   32     Se   34  --   1.70507318E+02  3.37090804E+01  3.91877325E-01  6.62825537E+00
  33   33   33     Se   34  --   1.89521468E+02  3.37990063E+01  1.06463405E-01  6.91517004E+00
  34   34   34     Se   34  --   1.61302559E+02  3.39074766E+01  1.57283184E+00  6.55818569E+00
  35   35   35     Se   34  --   1.86386700E+02  3.41846371E+01  9.02750792E-01  6.88006951E+00
  36   36   36     Se   34  --   1.63170470E+02  3.62988894E+01  6.24780635E-02  6.60588344E+00
  37   37   37     Se   34  --   2.01872766E+02  3.50684753E+01 -1.35532185E+00  6.95077571E+00
  38   38   38     Se   34  --   1.86067617E+02  4.70347110E+01  1.99951392E+00  6.60491764E+00
  39   39   39     Se   34  --   2.05972195E+02  3.84279127E+01 -7.96910945E-01  6.91815167E+00
  40   40   40     Se   34  --   1.63609072E+02  3.33556840E+01  3.43277934E+00  6.55289908E+00
  41   41   41     Ag   47  --   1.29478659E+02  4.51732417E+01 -4.47150293E+00  1.86447511E+01
  42   42   42     Ag   47  --   1.43025783E+02  4.51427179E+01  4.97395208E-01  1.86040256E+01
  43   43   43     Ag   47  --   1.44707992E+02  4.54772548E+01 -1.07703580E+00  1.86847957E+01
  44   44   44     Ag   47  --   1.40407533E+02  4.50372043E+01  1.24037795E-01  1.86275231E+01
  45   45   45     Ag   47  --   1.37540660E+02  4.51574205E+01  7.73644098E-02  1.86109687E+01
  46   46   46     Ag   47  --   1.46524140E+02  4.50684556E+01 -5.68814212E-01  1.85926878E+01
  47   47   47     Ag   47  --   1.31318151E+02  4.66603173E+01 -2.75765195E+00  1.86866489E+01
  48   48   48     Ag   47  --   1.48041097E+02  4.54445676E+01 -1.93155072E-01  1.86230102E+01
  49   49   49     Ag   47  --   1.37940187E+02  4.50915468E+01 -2.81121007E+00  1.86591511E+01
  50   50   50     Ag   47  --   1.32760210E+02  4.50610012E+01 -3.66492035E+00  1.86568257E+01
  51   51   51     Ag   47  --   1.29460683E+02  4.53101863E+01  1.86879683E+00  1.86275815E+01
  52   52   52     Ag   47  --   1.44722969E+02  4.50549775E+01 -1.50596809E+00  1.86011008E+01
  53   53   53     Ag   47  --   1.35981724E+02  4.51539811E+01  3.95265401E-01  1.87292348E+01
  54   54   54     Ag   47  --   1.36616926E+02  4.99863240E+01 -1.59888727E+00  1.86297655E+01
  55   55   55     Ag   47  --   1.32189210E+02  4.53753586E+01  2.17438797E+00  1.86203869E+01
  56   56   56     Ag   47  --   1.30325762E+02  4.63743830E+01 -5.07119355E+00  1.87380690E+01
  57   57   57     Ag   47  --   1.32900304E+02  4.91584552E+01  3.55019272E+00  1.86438578E+01
  58   58   58     Ag   47  --   1.46432318E+02  4.73127822E+01  2.81970290E+00  1.86512383E+01
  59   59   59     Ag   47  --   1.31726517E+02  4.96221959E+01  6.26924652E+00  1.86727871E+01
  60   60   60     Ag   47  --   1.34406937E+02  5.12162943E+01  1.70764054E+00  1.86136493E+01
------------------------------------------------------------------------------------------------
  Sum                            7.95828707E+03  1.68649739E+03 -2.05226947E-11  5.84000000E+02
```

critic2 took 33.8 s, reading the grids included, with 16 threads (AMD EPYC).

The basins hold 584.000 of the cell's 584 valence electrons, and fill 1179.30 of its 1179.30 Å³. An atom's charge is the valence count that the calculation gives it, less the electrons N in its basin. Its radius is that of a sphere of the basin's volume.

| Site | Atoms | Fractional position | Valence | N | Charge (e) | Volume (Å³) | Radius (Å) |
| --- | --- | --- | --- | --- | --- | --- | --- |
| Al1 | 1 | 0.313 0.074 0.545 | 3 | 0.816 | +2.184 | 6.25 | 1.14 |
| Al2 | 1 | 0.778 0.581 0.021 | 3 | 0.816 | +2.184 | 6.29 | 1.14 |
| Ag1 | 1 | 0.706 0.911 0.589 | 19 | 18.645 | +0.355 | 19.19 | 1.66 |
| Ag2 | 1 | 0.790 0.124 0.507 | 19 | 18.604 | +0.396 | 21.19 | 1.72 |
| Ag3 | 1 | 0.046 0.180 0.350 | 19 | 18.685 | +0.315 | 21.44 | 1.72 |
| Ag4 | 1 | 0.498 0.733 0.669 | 19 | 18.628 | +0.372 | 20.81 | 1.71 |
| Ag5 | 1 | 0.950 0.919 0.097 | 19 | 18.611 | +0.389 | 20.38 | 1.69 |
| Ag6 | 1 | 0.396 0.831 0.369 | 19 | 18.593 | +0.407 | 21.71 | 1.73 |
| Ag7 | 1 | 0.002 0.787 0.699 | 19 | 18.687 | +0.313 | 19.46 | 1.67 |
| Ag8 | 1 | 0.946 0.835 0.321 | 19 | 18.623 | +0.377 | 21.94 | 1.74 |
| Ag9 | 1 | 0.471 0.230 0.390 | 19 | 18.659 | +0.341 | 20.44 | 1.70 |
| Ag10 | 1 | 0.877 0.538 0.739 | 19 | 18.657 | +0.343 | 19.67 | 1.67 |
| Ag11 | 1 | 0.194 0.419 0.093 | 19 | 18.628 | +0.372 | 19.18 | 1.66 |
| Ag12 | 1 | 0.246 0.619 0.005 | 19 | 18.601 | +0.399 | 21.45 | 1.72 |
| Ag13 | 1 | 0.142 0.748 0.487 | 19 | 18.729 | +0.271 | 20.15 | 1.69 |
| Ag14 | 1 | 0.922 0.258 0.153 | 19 | 18.630 | +0.370 | 20.24 | 1.69 |
| Ag15 | 1 | 0.462 0.407 0.593 | 19 | 18.620 | +0.380 | 19.59 | 1.67 |
| Ag16 | 1 | 0.624 0.242 0.967 | 19 | 18.738 | +0.262 | 19.31 | 1.66 |
| Ag17 | 1 | 0.534 0.295 0.185 | 19 | 18.644 | +0.356 | 19.69 | 1.68 |
| Ag18 | 1 | 0.429 0.348 0.825 | 19 | 18.651 | +0.349 | 21.70 | 1.73 |
| Ag19 | 1 | 0.085 0.779 0.926 | 19 | 18.673 | +0.327 | 19.52 | 1.67 |
| Ag20 | 1 | 0.806 0.320 0.810 | 19 | 18.614 | +0.386 | 19.92 | 1.68 |
| B1 | 1 | 0.815 0.007 0.875 | 3 | 1.615 | +1.385 | 4.50 | 1.02 |
| B2 | 1 | 0.049 0.077 0.728 | 3 | 1.275 | +1.725 | 4.20 | 1.00 |
| B3 | 1 | 0.031 0.485 0.494 | 3 | 1.278 | +1.722 | 4.33 | 1.01 |
| B4 | 1 | 0.663 0.003 0.232 | 3 | 1.521 | +1.479 | 5.62 | 1.10 |
| B5 | 1 | 0.705 0.577 0.444 | 3 | 1.572 | +1.428 | 4.50 | 1.02 |
| B6 | 1 | 0.315 0.510 0.368 | 3 | 1.554 | +1.446 | 4.26 | 1.01 |
| B7 | 1 | 0.541 0.579 0.220 | 3 | 1.271 | +1.729 | 4.18 | 1.00 |
| B8 | 1 | 0.522 0.990 0.003 | 3 | 1.295 | +1.705 | 4.52 | 1.03 |
| B9 | 1 | 0.153 0.509 0.725 | 3 | 1.638 | +1.362 | 5.02 | 1.06 |
| B10 | 1 | 0.202 0.085 0.953 | 3 | 1.568 | +1.432 | 4.47 | 1.02 |
| Se1 | 1 | 0.395 0.916 0.591 | 6 | 6.879 | -0.879 | 27.47 | 1.87 |
| Se2 | 1 | 0.780 0.829 0.826 | 6 | 6.576 | -0.576 | 25.44 | 1.82 |
| Se3 | 1 | 0.212 0.020 0.347 | 6 | 6.992 | -0.992 | 30.27 | 1.93 |
| Se4 | 1 | 0.724 0.178 0.282 | 6 | 6.628 | -0.628 | 25.27 | 1.82 |
| Se5 | 1 | 0.575 0.229 0.610 | 6 | 6.915 | -0.915 | 28.08 | 1.89 |
| Se6 | 1 | 0.833 0.753 0.484 | 6 | 6.558 | -0.558 | 23.90 | 1.79 |
| Se7 | 1 | 0.877 0.415 0.038 | 6 | 6.880 | -0.880 | 27.62 | 1.88 |
| Se8 | 1 | 0.264 0.332 0.287 | 6 | 6.606 | -0.606 | 24.18 | 1.79 |
| Se9 | 1 | 0.627 0.548 0.833 | 6 | 6.951 | -0.951 | 29.91 | 1.93 |
| Se10 | 1 | 0.243 0.681 0.768 | 6 | 6.605 | -0.605 | 27.57 | 1.87 |
| Se11 | 1 | 0.036 0.731 0.115 | 6 | 6.918 | -0.918 | 30.52 | 1.94 |
| Se12 | 1 | 0.323 0.262 0.982 | 6 | 6.553 | -0.553 | 24.24 | 1.80 |
| S1 | 1 | 0.324 0.009 0.039 | 6 | 7.130 | -1.130 | 25.79 | 1.83 |
| S2 | 1 | 0.622 0.910 0.086 | 6 | 7.151 | -1.151 | 26.97 | 1.86 |
| S3 | 1 | 0.097 0.136 0.619 | 6 | 7.265 | -1.265 | 28.11 | 1.89 |
| S4 | 1 | 0.683 0.935 0.338 | 6 | 7.034 | -1.034 | 24.86 | 1.81 |
| S5 | 1 | 0.189 0.009 0.798 | 6 | 7.127 | -1.127 | 23.46 | 1.78 |
| S6 | 1 | 0.594 0.031 0.891 | 6 | 7.094 | -1.094 | 23.46 | 1.78 |
| S7 | 1 | 0.850 0.090 0.766 | 6 | 7.089 | -1.089 | 22.63 | 1.75 |
| S8 | 1 | 0.499 0.567 0.498 | 6 | 7.043 | -1.043 | 21.40 | 1.72 |
| S9 | 1 | 0.822 0.489 0.519 | 6 | 7.116 | -1.116 | 23.84 | 1.79 |
| S10 | 1 | 0.142 0.412 0.579 | 6 | 7.149 | -1.149 | 24.69 | 1.81 |
| S11 | 1 | 0.558 0.625 0.100 | 6 | 7.263 | -1.263 | 28.21 | 1.89 |
| S12 | 1 | 0.125 0.438 0.828 | 6 | 6.990 | -0.990 | 23.90 | 1.79 |
| S13 | 1 | 0.691 0.514 0.285 | 6 | 7.109 | -1.109 | 24.18 | 1.79 |
| S14 | 1 | 0.099 0.536 0.387 | 6 | 7.121 | -1.121 | 23.90 | 1.79 |
| S15 | 1 | 0.353 0.604 0.271 | 6 | 7.088 | -1.088 | 22.16 | 1.74 |
| S16 | 1 | 0.994 0.082 0.008 | 6 | 7.032 | -1.032 | 22.12 | 1.74 |

For an error bar the charges were found again in r²SCAN with lighter settings: 500 eV, a 2×1×1 mesh, a grid of 120×180×180 points and no rVV10.

```
* Integrated atomic properties
# Integrable properties 1 to 4
# Id   cp   ncp   Name  Z   mult     Volume            Pop             Lap          electrons
  1    1    1      B    5   --   3.04317336E+01  3.61381693E+00  7.48726267E-02  1.61842800E+00
  2    2    2      B    5   --   2.85578261E+01  3.29604867E+00 -1.37896513E-01  1.28488092E+00
  3    3    3      B    5   --   2.94513340E+01  3.28713243E+00  1.42156481E-02  1.28734333E+00
  4    4    4      B    5   --   3.78109804E+01  3.51585061E+00  2.12325274E-01  1.51979019E+00
  5    5    5      B    5   --   3.04272788E+01  3.57926508E+00  1.24505342E-01  1.57580031E+00
  6    6    6      B    5   --   2.88461901E+01  3.55369585E+00 -4.79622841E-03  1.55685504E+00
  7    7    7      B    5   --   2.84208832E+01  3.27840491E+00  4.66442145E-01  1.27957307E+00
  8    8    8      B    5   --   3.07670565E+01  3.29675623E+00 -4.53412365E-02  1.30433032E+00
  9    9    9      B    5   --   3.41153447E+01  3.64205296E+00  3.24928234E+00  1.64998410E+00
  10   10   10     B    5   --   3.02922441E+01  3.56897817E+00 -1.14595000E-01  1.57418902E+00
  11   11   11     Al   13  --   4.23907566E+01  1.06919807E+01  3.63135939E-01  8.19077806E-01
  12   12   12     Al   13  --   4.25400673E+01  1.06048113E+01  7.63439133E-01  8.17248240E-01
  13   13   13     S    16  --   1.74011083E+02  1.71739339E+01  2.66098369E-01  7.12574792E+00
  14   14   14     S    16  --   1.81876208E+02  1.67758881E+01 -2.91677722E+00  7.14533328E+00
  15   15   15     S    16  --   1.89693993E+02  1.68197484E+01 -1.13807832E+00  7.26388820E+00
  16   16   16     S    16  --   1.67760660E+02  1.75417146E+01 -7.22428568E+00  7.03173373E+00
  17   17   17     S    16  --   1.58212179E+02  1.68776737E+01  9.27730567E-02  7.12095606E+00
  18   18   18     S    16  --   1.58223026E+02  1.67218102E+01 -1.10201758E-01  7.09000576E+00
  19   19   19     S    16  --   1.52621146E+02  1.75911060E+01  4.65230542E-01  7.08567075E+00
  20   20   20     S    16  --   1.44389724E+02  1.74587771E+01 -1.10725000E-02  7.04355152E+00
  21   21   21     S    16  --   1.60803500E+02  1.68092425E+01  1.46175458E+00  7.11226706E+00
  22   22   22     S    16  --   1.66526099E+02  1.77052102E+01 -8.27125621E-01  7.14555725E+00
  23   23   23     S    16  --   1.90401012E+02  1.72463449E+01 -3.97403974E-01  7.26327147E+00
  24   24   24     S    16  --   1.61219338E+02  1.91475972E+01  1.84168773E+00  6.98834459E+00
  25   25   25     S    16  --   1.63031828E+02  1.68263527E+01  8.27996927E-02  7.10380065E+00
  26   26   26     S    16  --   1.61156062E+02  1.68681332E+01 -1.27444260E-01  7.11536741E+00
  27   27   27     S    16  --   1.49529090E+02  1.67274167E+01  5.82625410E-01  7.08914141E+00
  28   28   28     S    16  --   1.49196517E+02  1.66139763E+01  2.90031385E-01  7.03188269E+00
  29   29   29     Se   34  --   1.85247681E+02  3.33728169E+01  3.16524682E+00  6.87833333E+00
  30   30   30     Se   34  --   1.71829240E+02  3.30245429E+01  4.75415133E-01  6.58401622E+00
  31   31   31     Se   34  --   2.04302762E+02  3.34574062E+01 -1.54493895E-01  6.99535783E+00
  32   32   32     Se   34  --   1.70616532E+02  3.86203827E+01 -3.56806489E-01  6.63687463E+00
  33   33   33     Se   34  --   1.89601571E+02  3.42988960E+01  5.06786102E-01  6.91926935E+00
  34   34   34     Se   34  --   1.61411309E+02  3.34514643E+01  4.84935842E+00  6.56575450E+00
  35   35   35     Se   34  --   1.86404956E+02  3.41650684E+01 -5.80824957E-01  6.88520371E+00
  36   36   36     Se   34  --   1.63195668E+02  3.41310365E+01  6.41759034E-01  6.61163263E+00
  37   37   37     Se   34  --   2.01891444E+02  3.37046987E+01 -1.10757001E+00  6.95355878E+00
  38   38   38     Se   34  --   1.85943621E+02  3.33472432E+01 -2.15030628E+00  6.60183871E+00
  39   39   39     Se   34  --   2.06116117E+02  3.34689402E+01 -3.00463624E+00  6.92254490E+00
  40   40   40     Se   34  --   1.63705264E+02  3.41683802E+01  2.65679669E+00  6.55926943E+00
  41   41   41     Ag   47  --   1.29401042E+02  4.88939119E+01  5.29952830E+00  1.86404707E+01
  42   42   42     Ag   47  --   1.42939725E+02  4.53386966E+01 -2.94513395E+00  1.86000797E+01
  43   43   43     Ag   47  --   1.44712107E+02  4.50091508E+01  1.74847341E+00  1.86829550E+01
  44   44   44     Ag   47  --   1.40330228E+02  4.51280597E+01 -6.20625694E-01  1.86229071E+01
  45   45   45     Ag   47  --   1.37339529E+02  4.49926461E+01  2.42819518E+00  1.86044966E+01
  46   46   46     Ag   47  --   1.46270833E+02  4.47515453E+01  1.46698101E-01  1.85864587E+01
  47   47   47     Ag   47  --   1.31292693E+02  4.50817474E+01 -7.63749674E-01  1.86841411E+01
  48   48   48     Ag   47  --   1.47876566E+02  4.48510437E+01  2.74425480E-01  1.86168191E+01
  49   49   49     Ag   47  --   1.37902872E+02  4.49443223E+01 -1.86271955E+00  1.86561749E+01
  50   50   50     Ag   47  --   1.32749807E+02  4.79800588E+01 -3.70615653E+00  1.86533287E+01
  51   51   51     Ag   47  --   1.29433447E+02  4.49472864E+01 -3.02056389E+00  1.86243434E+01
  52   52   52     Ag   47  --   1.44601378E+02  4.49248444E+01  2.01374326E+00  1.85968585E+01
  53   53   53     Ag   47  --   1.35977553E+02  4.51210580E+01 -4.19325605E+00  1.87248491E+01
  54   54   54     Ag   47  --   1.36612581E+02  4.48156293E+01 -1.90408249E+00  1.86251184E+01
  55   55   55     Ag   47  --   1.32101543E+02  4.48576009E+01  7.07750449E-01  1.86150192E+01
  56   56   56     Ag   47  --   1.30328921E+02  4.53176346E+01 -3.31567084E+00  1.87334703E+01
  57   57   57     Ag   47  --   1.32963091E+02  4.76727382E+01  3.57408569E+00  1.86446342E+01
  58   58   58     Ag   47  --   1.46335087E+02  4.48147476E+01  2.55206696E+00  1.86479078E+01
  59   59   59     Ag   47  --   1.31728569E+02  4.52900116E+01  8.11345475E-01  1.86705942E+01
  60   60   60     Ag   47  --   1.34420177E+02  4.65234820E+01  5.38721125E-01  1.86116989E+01
------------------------------------------------------------------------------------------------
  Sum                            7.95828707E+03  1.65130081E+03 -2.24172902E-11  5.84000000E+02
```

critic2 took 12.5 s, reading the grids included, with 16 threads (Intel(R) Xeon(R) Processor).

Then they were found with those settings in the hybrid HSE06.

```
       N       E                     dE             d eps       ncg     rms          rms(c)
DAV:   1    -0.216231277699E+03   -0.21623E+03   -0.61473E+00  1944   0.121E+01    0.752E+00
DAV:   2    -0.216393048131E+03   -0.16177E+00   -0.13753E+00  1976   0.446E+00    0.730E+00
DAV:   3    -0.216372972905E+03    0.20075E-01   -0.66636E-02  2088   0.146E+00    0.628E+00
DAV:   4    -0.216364724650E+03    0.82483E-02   -0.35931E-02  1768   0.891E-01    0.486E+00
DAV:   5    -0.216363388729E+03    0.13359E-02   -0.28341E-03   832   0.353E-01    0.364E+00
DAV:   6    -0.216363437836E+03   -0.49106E-04   -0.10487E-02  1256   0.191E-01    0.269E+00
DAV:   7    -0.216363484679E+03   -0.46843E-04   -0.73975E-04   736   0.126E-01    0.200E+00
DAV:   8    -0.216363440059E+03    0.44620E-04   -0.45819E-04   712   0.105E-01    0.149E+00
DAV:   9    -0.216363427100E+03    0.12959E-04   -0.35024E-04   712   0.109E-01    0.111E+00
DAV:  10    -0.216363441436E+03   -0.14337E-04   -0.27263E-04   688   0.728E-02    0.822E-01
DAV:  11    -0.216363460845E+03   -0.19409E-04   -0.19877E-04   688   0.826E-02    0.606E-01
DAV:  12    -0.216363480902E+03   -0.20057E-04   -0.13819E-04   688   0.551E-02    0.446E-01
DAV:  13    -0.216363498544E+03   -0.17642E-04   -0.10554E-04   688   0.581E-02    0.326E-01
DAV:  14    -0.216363513141E+03   -0.14597E-04   -0.72753E-05   688   0.428E-02
   1 F= -.21636351E+03 E0= -.21636351E+03  d E =-.129504E-70
```

```
* Integrated atomic properties
# Integrable properties 1 to 4
# Id   cp   ncp   Name  Z   mult     Volume            Pop             Lap          electrons
  1    1    1      B    5   --   3.04726498E+01  3.62122435E+00  9.51445785E-02  1.62594027E+00
  2    2    2      B    5   --   2.85806542E+01  3.30417521E+00 -1.14511658E-01  1.29310136E+00
  3    3    3      B    5   --   2.94297681E+01  3.29400871E+00  3.31329762E-02  1.29433776E+00
  4    4    4      B    5   --   3.76167221E+01  3.52227583E+00  1.89022002E-01  1.52644371E+00
  5    5    5      B    5   --   3.04334787E+01  3.58516871E+00  1.26251457E-01  1.58181831E+00
  6    6    6      B    5   --   2.88705944E+01  3.56051302E+00  2.99971833E-04  1.56377259E+00
  7    7    7      B    5   --   2.84061778E+01  3.28536093E+00  5.29751747E-01  1.28662748E+00
  8    8    8      B    5   --   3.07485349E+01  3.30396560E+00 -4.00678465E-02  1.31165242E+00
  9    9    9      B    5   --   3.39792886E+01  3.64320994E+00  3.02882910E+00  1.65140749E+00
  10   10   10     B    5   --   3.02691938E+01  3.57358489E+00 -7.57548885E-02  1.57891341E+00
  11   11   11     Al   13  --   4.32652212E+01  1.07161187E+01  4.00936586E-01  8.42817722E-01
  12   12   12     Al   13  --   4.34035023E+01  1.06286979E+01  7.47149670E-01  8.40730281E-01
  13   13   13     S    16  --   1.74158824E+02  1.71675430E+01  2.51309810E-01  7.11951055E+00
  14   14   14     S    16  --   1.81897274E+02  1.67651536E+01 -3.14563614E+00  7.13495121E+00
  15   15   15     S    16  --   1.89768759E+02  1.68102547E+01 -1.51336126E+00  7.25461618E+00
  16   16   16     S    16  --   1.67909437E+02  1.75339342E+01 -7.14349190E+00  7.02418192E+00
  17   17   17     S    16  --   1.58025801E+02  1.68667459E+01  6.72501758E-02  7.11003945E+00
  18   18   18     S    16  --   1.58205098E+02  1.67118068E+01 -1.05552359E-01  7.08010730E+00
  19   19   19     S    16  --   1.52561375E+02  1.75823273E+01  4.78983810E-01  7.07693862E+00
  20   20   20     S    16  --   1.44204596E+02  1.74476529E+01  1.47194991E-01  7.03260802E+00
  21   21   21     S    16  --   1.60909306E+02  1.68019572E+01  1.49992862E+00  7.10500297E+00
  22   22   22     S    16  --   1.66657966E+02  1.76966444E+01 -8.09408009E-01  7.13719501E+00
  23   23   23     S    16  --   1.90352768E+02  1.72355559E+01 -4.89154628E-01  7.25289895E+00
  24   24   24     S    16  --   1.61302259E+02  1.91388991E+01  1.95229253E+00  6.97988300E+00
  25   25   25     S    16  --   1.62860106E+02  1.68148652E+01  5.69318704E-02  7.09248889E+00
  26   26   26     S    16  --   1.61141999E+02  1.68565715E+01 -1.22929765E-01  7.10396870E+00
  27   27   27     S    16  --   1.49454876E+02  1.67173030E+01  7.34834904E-01  7.07922471E+00
  28   28   28     S    16  --   1.49073781E+02  1.66054893E+01  3.60312489E-01  7.02356660E+00
  29   29   29     Se   34  --   1.85441788E+02  3.33613584E+01  2.39548188E+00  6.86706716E+00
  30   30   30     Se   34  --   1.72314951E+02  3.30221155E+01  1.34013270E+00  6.58144968E+00
  31   31   31     Se   34  --   2.04867877E+02  3.34506031E+01 -1.97606870E-01  6.98870935E+00
  32   32   32     Se   34  --   1.71027763E+02  3.86078845E+01 -3.59129980E-01  6.62462276E+00
  33   33   33     Se   34  --   1.89919697E+02  3.42871014E+01  6.30629992E-01  6.90765115E+00
  34   34   34     Se   34  --   1.61762843E+02  3.34456212E+01  4.85412258E+00  6.55996690E+00
  35   35   35     Se   34  --   1.86477028E+02  3.41503175E+01 -4.74405743E-01  6.87073873E+00
  36   36   36     Se   34  --   1.63542589E+02  3.41256861E+01  6.17756828E-01  6.60627060E+00
  37   37   37     Se   34  --   2.02274344E+02  3.36983195E+01 -8.59197178E-01  6.94721987E+00
  38   38   38     Se   34  --   1.86313797E+02  3.33337361E+01 -2.21773241E+00  6.58854664E+00
  39   39   39     Se   34  --   2.06516332E+02  3.34587981E+01 -3.28518775E+00  6.91276618E+00
  40   40   40     Se   34  --   1.64019873E+02  3.41635684E+01  2.48277692E+00  6.55450664E+00
  41   41   41     Ag   47  --   1.29327640E+02  4.89046781E+01  5.12590164E+00  1.86508503E+01
  42   42   42     Ag   47  --   1.42507645E+02  4.53424103E+01 -3.24088424E+00  1.86037030E+01
  43   43   43     Ag   47  --   1.44313604E+02  4.50133646E+01  2.08356215E+00  1.86869994E+01
  44   44   44     Ag   47  --   1.40045121E+02  4.51367671E+01 -7.26230577E-01  1.86312649E+01
  45   45   45     Ag   47  --   1.37054037E+02  4.50003914E+01  2.52212608E+00  1.86119453E+01
  46   46   46     Ag   47  --   1.45802067E+02  4.47571917E+01  1.00362305E-01  1.85919869E+01
  47   47   47     Ag   47  --   1.31273314E+02  4.50949567E+01 -9.04732463E-01  1.86969483E+01
  48   48   48     Ag   47  --   1.47327942E+02  4.48539857E+01  3.94511569E-01  1.86196269E+01
  49   49   49     Ag   47  --   1.37582400E+02  4.49507963E+01 -1.77682228E+00  1.86624846E+01
  50   50   50     Ag   47  --   1.32525370E+02  4.79886636E+01 -3.50884187E+00  1.86616491E+01
  51   51   51     Ag   47  --   1.29340111E+02  4.49587416E+01 -3.07517771E+00  1.86354238E+01
  52   52   52     Ag   47  --   1.44009930E+02  4.49261919E+01  1.92867196E+00  1.85981327E+01
  53   53   53     Ag   47  --   1.35788160E+02  4.51321426E+01 -4.21430730E+00  1.87354939E+01
  54   54   54     Ag   47  --   1.36336998E+02  4.48206646E+01 -1.89285686E+00  1.86299582E+01
  55   55   55     Ag   47  --   1.32026324E+02  4.48683013E+01  3.66843081E-01  1.86253725E+01
  56   56   56     Ag   47  --   1.30297939E+02  4.53305837E+01 -3.12061473E+00  1.87459234E+01
  57   57   57     Ag   47  --   1.32838452E+02  4.76828977E+01  3.52392275E+00  1.86545318E+01
  58   58   58     Ag   47  --   1.45644582E+02  4.48132846E+01  2.71214350E+00  1.86463692E+01
  59   59   59     Ag   47  --   1.31456742E+02  4.52949497E+01  9.98742649E-01  1.86752877E+01
  60   60   60     Ag   47  --   1.34349804E+02  4.65338294E+01  6.36350547E-01  1.86217871E+01
------------------------------------------------------------------------------------------------
  Sum                            7.95828707E+03  1.65130091E+03  9.31399402E-12  5.84000000E+02
```

The error bar is the root of the sum of the squares of the two changes in each element's mean. It covers the settings and the choice between these two functionals, and not the choice of how to divide space.

| Element | First run (e) | Lighter settings (e) | HSE06 (e) | ± |
| --- | --- | --- | --- | --- |
| Al | +2.184 | +2.182 | +2.158 | 0.024 |
| Ag | +0.354 | +0.358 | +0.351 | 0.008 |
| B | +1.541 | +1.535 | +1.529 | 0.009 |
| Se | -0.755 | -0.759 | -0.751 | 0.010 |
| S | -1.113 | -1.110 | -1.100 | 0.010 |

Hirshfeld's rule divides space otherwise. It shares the density at each point among the atoms in proportion to their free, neutral densities, and usually gives smaller charges. Here it was applied to the smooth valence density of the first run.

```
* Integrated atomic properties
# Integrable properties 1 to 4
# Id   cp   ncp   Name  Z   mult     Volume            Pop             Lap          electrons
  1    1    1      B    5   --   6.62558802E+01  5.01778180E+00  1.22823383E+00  3.00078440E+00
  2    2    2      B    5   --   7.67428361E+01  4.97606359E+00  1.13149975E+00  2.97005745E+00
  3    3    3      B    5   --   7.82217304E+01  4.96587787E+00  1.11957454E+00  2.96043560E+00
  4    4    4      B    5   --   8.43320079E+01  4.97901109E+00  1.17674874E+00  2.96186784E+00
  5    5    5      B    5   --   6.82485345E+01  5.00243321E+00  1.20108296E+00  2.98661493E+00
  6    6    6      B    5   --   6.58979280E+01  5.01378645E+00  1.22899712E+00  2.99851096E+00
  7    7    7      B    5   --   7.64253970E+01  4.97905799E+00  1.13288299E+00  2.97079361E+00
  8    8    8      B    5   --   8.15399835E+01  4.96121522E+00  1.11027682E+00  2.95522809E+00
  9    9    9      B    5   --   7.20831589E+01  5.02940628E+00  1.38761022E+00  3.01093922E+00
  10   10   10     B    5   --   6.78628336E+01  5.00499650E+00  1.19340215E+00  2.98919901E+00
  11   11   11     Al   13  --   1.42588908E+02  1.28276435E+01  2.32805309E+00  2.81852163E+00
  12   12   12     Al   13  --   1.46142269E+02  1.27030457E+01  2.31144306E+00  2.80934330E+00
  13   13   13     S    16  --   1.39082824E+02  1.58561201E+01 -7.25151393E-01  6.07177060E+00
  14   14   14     S    16  --   1.44947075E+02  1.57671437E+01 -6.84150994E-01  6.04243335E+00
  15   15   15     S    16  --   1.40141461E+02  1.60235653E+01 -8.65980981E-01  6.13575783E+00
  16   16   16     S    16  --   1.33528635E+02  1.63187065E+01 -3.27686639E-01  6.18148121E+00
  17   17   17     S    16  --   1.27839659E+02  1.61559295E+01 -7.04322530E-01  6.07073323E+00
  18   18   18     S    16  --   1.27237647E+02  1.57819644E+01 -5.41567097E-01  6.04483401E+00
  19   19   19     S    16  --   1.22654281E+02  1.57760129E+01 -5.83027784E-01  6.05545021E+00
  20   20   20     S    16  --   1.17396038E+02  1.58869873E+01 -4.92384683E-01  6.07165120E+00
  21   21   21     S    16  --   1.28328139E+02  1.58523310E+01 -6.53279075E-01  6.06329033E+00
  22   22   22     S    16  --   1.32338254E+02  1.60502732E+01 -6.84448818E-01  6.06252307E+00
  23   23   23     S    16  --   1.42298752E+02  1.60247921E+01 -8.46198030E-01  6.12528106E+00
  24   24   24     S    16  --   1.32531556E+02  1.62752433E+01 -3.18518886E-01  6.15934672E+00
  25   25   25     S    16  --   1.31769112E+02  1.58775493E+01 -6.65492441E-01  6.06202871E+00
  26   26   26     S    16  --   1.29239914E+02  1.58924308E+01 -5.62759021E-01  6.04551910E+00
  27   27   27     S    16  --   1.21419050E+02  1.58417691E+01 -5.42498267E-01  6.05057149E+00
  28   28   28     S    16  --   1.21418462E+02  1.59324304E+01 -5.51735689E-01  6.07754748E+00
  29   29   29     Se   34  --   1.52746376E+02  3.53039726E+01 -1.32040256E-01  6.23184924E+00
  30   30   30     Se   34  --   1.53516360E+02  3.45977562E+01 -1.62041232E-01  6.20283856E+00
  31   31   31     Se   34  --   1.65877141E+02  3.31486844E+01 -3.37274259E-01  6.26643264E+00
  32   32   32     Se   34  --   1.49807869E+02  3.32056849E+01 -9.00997394E-02  6.15854095E+00
  33   33   33     Se   34  --   1.53979041E+02  3.30957095E+01 -1.98317752E-01  6.23641440E+00
  34   34   34     Se   34  --   1.44606767E+02  3.34923770E+01  4.97429195E-02  6.17632372E+00
  35   35   35     Se   34  --   1.52286003E+02  3.35177858E+01 -1.01843787E-01  6.24016071E+00
  36   36   36     Se   34  --   1.44832168E+02  3.58546625E+01 -1.22335681E-01  6.19190691E+00
  37   37   37     Se   34  --   1.64495347E+02  3.43511578E+01 -3.41741381E-01  6.25426974E+00
  38   38   38     Se   34  --   1.63174090E+02  4.65587973E+01 -3.01345464E-01  6.15993474E+00
  39   39   39     Se   34  --   1.66797975E+02  3.77154279E+01 -2.95682533E-01  6.22814637E+00
  40   40   40     Se   34  --   1.46710648E+02  3.29432745E+01  5.16220230E-02  6.17276697E+00
  41   41   41     Ag   47  --   1.39805509E+02  4.53697669E+01 -3.31234699E-01  1.88265196E+01
  42   42   42     Ag   47  --   1.56782705E+02  4.53776715E+01 -1.68953640E-01  1.88300838E+01
  43   43   43     Ag   47  --   1.53620815E+02  4.56476173E+01 -2.81236364E-01  1.88399063E+01
  44   44   44     Ag   47  --   1.54264012E+02  4.52591760E+01 -2.30868850E-01  1.88351087E+01
  45   45   45     Ag   47  --   1.51219190E+02  4.53844429E+01 -2.13251761E-01  1.88276737E+01
  46   46   46     Ag   47  --   1.62508259E+02  4.53036229E+01 -1.47803839E-01  1.88189377E+01
  47   47   47     Ag   47  --   1.41124052E+02  4.68566218E+01 -2.38638238E-01  1.88691011E+01
  48   48   48     Ag   47  --   1.61114094E+02  4.56615630E+01 -1.46965598E-01  1.88282884E+01
  49   49   49     Ag   47  --   1.49837936E+02  4.52885069E+01 -2.31637149E-01  1.88409669E+01
  50   50   50     Ag   47  --   1.40581445E+02  4.52201658E+01 -4.41553399E-01  1.88048007E+01
  51   51   51     Ag   47  --   1.41376379E+02  4.55188599E+01 -3.20122648E-01  1.88207037E+01
  52   52   52     Ag   47  --   1.60319533E+02  4.52879016E+01 -1.26790457E-01  1.88259508E+01
  53   53   53     Ag   47  --   1.42574501E+02  4.52987445E+01 -4.60555307E-01  1.88579659E+01
  54   54   54     Ag   47  --   1.49597149E+02  5.02082156E+01 -1.09922788E-01  1.88402749E+01
  55   55   55     Ag   47  --   1.43961067E+02  4.56017253E+01 -2.43144124E-01  1.88358110E+01
  56   56   56     Ag   47  --   1.36638520E+02  4.65131492E+01 -4.64012105E-01  1.88613026E+01
  57   57   57     Ag   47  --   1.45073370E+02  4.93755432E+01 -2.23592794E-01  1.88478342E+01
  58   58   58     Ag   47  --   1.57783458E+02  4.75026221E+01 -1.57256111E-01  1.88293305E+01
  59   59   59     Ag   47  --   1.43382679E+02  4.98103060E+01 -1.34609461E-01  1.88488600E+01
  60   60   60     Ag   47  --   1.49380290E+02  5.14523122E+01 -1.47096466E-01  1.88384782E+01
------------------------------------------------------------------------------------------------
  Sum                            7.95828707E+03  1.68649739E+03  9.34451655E-10  5.84000000E+02
```

critic2 took 43.6 s, reading the grids included, with 16 threads (AMD EPYC).

| Element | Valence | Mean N | Hirshfeld charge (e) | Bader charge (e) |
| --- | --- | --- | --- | --- |
| Al | 3 | 2.814 | +0.186 | +2.184 |
| Ag | 19 | 18.836 | +0.164 | +0.354 |
| B | 3 | 2.980 | +0.020 | +1.541 |
| Se | 6 | 6.210 | -0.210 | -0.755 |
| S | 6 | 6.083 | -0.083 | -1.113 |

The nominal charges are oxidation states that were assumed with the composition, and not calculated, so they need not be this structure's. Against them the mean Bader charges are Al +2.18 for +3 (73%), Ag +0.35 for +1 (35%), B +1.54 for +3 (51%), Se -0.76 for -2 (38%) and S -1.11 for -2 (56%).

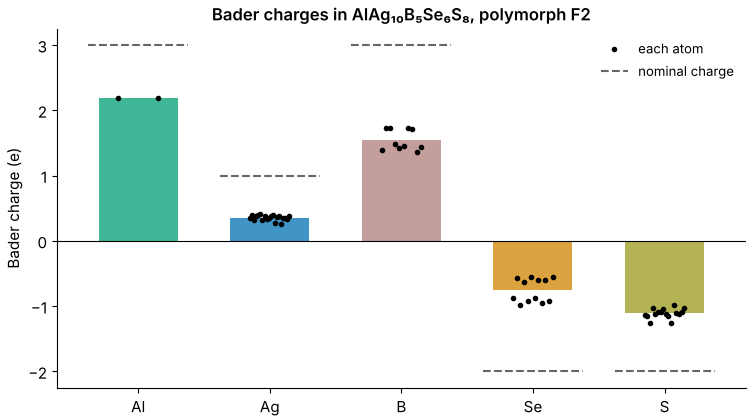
The Bader charge of each atom (dots) and each element's mean (bars), with the assumed nominal charges (dashed).

Neighbours are pairs with no third atom in the sphere that they span, and within 1.2 times either atom's nearest distance, with each distance scaled by the two covalent radii. A contact with under a fifth of the density of the densest one between the same elements is left out, as is one whose line dips twice. Along each pair's straight line the density of all electrons was interpolated, and its least value found. That lies close to the bond critical point of an unbent bond. It is low where closed shells touch, and higher where electrons are shared. Its place divides the distance into two radii.

| Pair | Distance (Å) | In the cell | Least density (e/Å³) | First radius (Å) | Second radius (Å) |
| --- | --- | --- | --- | --- | --- |
| B3–S14 | 1.783 | 1 | 1.090 | 0.53 | 1.25 |
| B9–S12 | 1.784 | 1 | 1.087 | 0.54 | 1.25 |
| B4–S4 | 1.785 | 1 | 1.099 | 0.54 | 1.25 |
| B7–S11 | 1.787 | 1 | 1.077 | 0.54 | 1.25 |
| B8–S6 | 1.793 | 1 | 1.068 | 0.54 | 1.26 |
| B2–S5 | 1.799 | 1 | 1.079 | 0.54 | 1.26 |
| B7–S13 | 1.804 | 1 | 1.060 | 0.54 | 1.26 |
| B2–S3 | 1.808 | 1 | 1.033 | 0.54 | 1.27 |
| B3–S9 | 1.809 | 1 | 1.043 | 0.54 | 1.27 |
| B8–S1 | 1.811 | 1 | 1.045 | 0.54 | 1.27 |
| B2–S7 | 1.813 | 1 | 1.028 | 0.54 | 1.27 |
| B7–S15 | 1.821 | 1 | 1.015 | 0.55 | 1.27 |
| B3–S10 | 1.828 | 1 | 1.018 | 0.55 | 1.28 |
| B4–S2 | 1.830 | 1 | 0.990 | 0.55 | 1.28 |
| B8–S2 | 1.840 | 1 | 0.999 | 0.55 | 1.29 |
| B9–S10 | 1.876 | 1 | 0.901 | 0.56 | 1.31 |
| B6–S8 | 1.898 | 1 | 0.880 | 0.57 | 1.33 |
| B1–S16 | 1.906 | 1 | 0.869 | 0.57 | 1.33 |
| B10–S5 | 1.909 | 1 | 0.867 | 0.57 | 1.34 |
| B6–S14 | 1.910 | 1 | 0.863 | 0.57 | 1.34 |
| B10–S1 | 1.917 | 1 | 0.862 | 0.58 | 1.34 |
| B5–S13 | 1.920 | 1 | 0.856 | 0.58 | 1.34 |
| B5–S9 | 1.933 | 1 | 0.827 | 0.58 | 1.35 |
| B1–S6 | 1.934 | 1 | 0.821 | 0.58 | 1.35 |
| B5–S8 | 1.937 | 1 | 0.829 | 0.58 | 1.36 |
| B6–S15 | 1.942 | 1 | 0.818 | 0.58 | 1.36 |
| B10–S16 | 1.948 | 1 | 0.813 | 0.58 | 1.36 |
| B1–S7 | 1.968 | 1 | 0.778 | 0.59 | 1.38 |
| B9–Se10 | 1.986 | 1 | 0.863 | 0.73 | 1.25 |
| B4–Se4 | 1.997 | 1 | 0.851 | 0.74 | 1.26 |
| B1–Se2 | 2.042 | 1 | 0.799 | 0.80 | 1.25 |
| B6–Se8 | 2.068 | 1 | 0.754 | 0.79 | 1.28 |
| B5–Se6 | 2.086 | 1 | 0.727 | 0.79 | 1.29 |
| B10–Se12 | 2.106 | 1 | 0.698 | 0.80 | 1.31 |
| Al1–Se3 | 2.367 | 1 | 0.415 | 0.85 | 1.51 |
| Al1–Se1 | 2.371 | 1 | 0.400 | 0.85 | 1.52 |
| Al2–Se9 | 2.374 | 1 | 0.404 | 0.85 | 1.52 |
| Al2–Se11 | 2.391 | 1 | 0.401 | 0.86 | 1.53 |
| Al2–Se7 | 2.392 | 1 | 0.380 | 0.86 | 1.53 |
| Al1–Se5 | 2.419 | 1 | 0.374 | 0.87 | 1.55 |
| Al2–S11 | 2.301 | 1 | 0.394 | 0.85 | 1.45 |
| Al1–S3 | 2.322 | 1 | 0.385 | 0.86 | 1.46 |
| Ag10–B9 | 2.400 | 1 | 0.336 | 1.37 | 1.03 |
| Ag16–S6 | 2.452 | 1 | 0.471 | 1.20 | 1.25 |
| Ag13–S14 | 2.484 | 1 | 0.441 | 1.22 | 1.27 |
| Ag4–S8 | 2.539 | 1 | 0.391 | 1.24 | 1.29 |
| Ag5–S16 | 2.563 | 1 | 0.387 | 1.23 | 1.33 |
| Ag2–S4 | 2.565 | 1 | 0.386 | 1.23 | 1.33 |
| Ag15–S8 | 2.567 | 1 | 0.382 | 1.23 | 1.33 |
| Ag12–S12 | 2.569 | 1 | 0.382 | 1.23 | 1.34 |
| Ag1–S7 | 2.579 | 1 | 0.364 | 1.26 | 1.32 |
| Ag17–S13 | 2.591 | 1 | 0.357 | 1.27 | 1.32 |
| Ag6–S4 | 2.598 | 1 | 0.345 | 1.27 | 1.32 |
| Ag12–S11 | 2.622 | 1 | 0.333 | 1.26 | 1.36 |
| Ag15–S10 | 2.622 | 1 | 0.334 | 1.28 | 1.34 |
| Ag10–S9 | 2.625 | 1 | 0.334 | 1.26 | 1.36 |
| Ag2–S3 | 2.628 | 1 | 0.330 | 1.26 | 1.37 |
| Ag11–S15 | 2.633 | 1 | 0.325 | 1.29 | 1.34 |
| Ag5–S2 | 2.651 | 1 | 0.316 | 1.30 | 1.35 |
| Ag6–S15 | 2.652 | 1 | 0.313 | 1.30 | 1.35 |
| Ag14–S16 | 2.675 | 1 | 0.301 | 1.28 | 1.39 |
| Ag20–S12 | 2.676 | 1 | 0.298 | 1.31 | 1.36 |
| Ag7–S5 | 2.685 | 1 | 0.297 | 1.32 | 1.37 |
| Ag8–S4 | 2.699 | 1 | 0.286 | 1.32 | 1.38 |
| Ag10–S12 | 2.819 | 1 | 0.252 | 1.35 | 1.47 |
| Ag20–S7 | 2.840 | 1 | 0.217 | 1.36 | 1.48 |
| Ag19–S1 | 2.921 | 1 | 0.189 | 1.40 | 1.52 |
| Ag18–S12 | 2.930 | 1 | 0.179 | 1.44 | 1.49 |
| Ag13–Se1 | 2.489 | 1 | 0.481 | 1.22 | 1.27 |
| Ag16–Se7 | 2.498 | 1 | 0.469 | 1.22 | 1.27 |
| Ag1–Se6 | 2.550 | 1 | 0.424 | 1.22 | 1.33 |
| Ag13–Se6 | 2.550 | 1 | 0.428 | 1.25 | 1.30 |
| Ag10–Se9 | 2.559 | 1 | 0.427 | 1.23 | 1.33 |
| Ag16–Se12 | 2.564 | 1 | 0.417 | 1.26 | 1.31 |
| Ag11–Se7 | 2.572 | 1 | 0.403 | 1.23 | 1.34 |
| Ag1–Se1 | 2.577 | 1 | 0.402 | 1.24 | 1.34 |
| Ag11–Se12 | 2.588 | 1 | 0.396 | 1.24 | 1.35 |
| Ag15–Se5 | 2.596 | 1 | 0.395 | 1.25 | 1.35 |
| Ag4–Se2 | 2.599 | 1 | 0.393 | 1.25 | 1.35 |
| Ag3–Se3 | 2.609 | 1 | 0.384 | 1.25 | 1.36 |
| Ag5–Se11 | 2.610 | 1 | 0.386 | 1.25 | 1.36 |
| Ag3–Se4 | 2.635 | 1 | 0.359 | 1.26 | 1.37 |
| Ag18–Se9 | 2.635 | 1 | 0.369 | 1.26 | 1.37 |
| Ag7–Se2 | 2.674 | 1 | 0.347 | 1.28 | 1.39 |
| Ag9–Se8 | 2.689 | 1 | 0.328 | 1.29 | 1.40 |
| Ag4–Se10 | 2.696 | 1 | 0.318 | 1.29 | 1.40 |
| Ag17–Se4 | 2.699 | 1 | 0.315 | 1.30 | 1.40 |
| Ag18–Se12 | 2.699 | 1 | 0.324 | 1.30 | 1.40 |
| Ag2–Se5 | 2.700 | 1 | 0.320 | 1.30 | 1.40 |
| Ag20–Se5 | 2.702 | 1 | 0.312 | 1.30 | 1.41 |
| Ag19–Se11 | 2.710 | 1 | 0.316 | 1.30 | 1.41 |
| Ag19–Se10 | 2.711 | 1 | 0.318 | 1.30 | 1.41 |
| Ag3–Se8 | 2.712 | 1 | 0.311 | 1.30 | 1.41 |
| Ag20–Se7 | 2.712 | 1 | 0.321 | 1.30 | 1.41 |
| Ag7–Se6 | 2.719 | 1 | 0.316 | 1.31 | 1.41 |
| Ag8–Se3 | 2.728 | 1 | 0.303 | 1.31 | 1.42 |
| Ag17–Se12 | 2.729 | 1 | 0.312 | 1.31 | 1.42 |
| Ag6–Se1 | 2.731 | 1 | 0.311 | 1.31 | 1.42 |
| Ag7–Se10 | 2.731 | 1 | 0.304 | 1.31 | 1.42 |
| Ag14–Se4 | 2.745 | 1 | 0.295 | 1.32 | 1.43 |
| Ag12–Se11 | 2.747 | 1 | 0.292 | 1.32 | 1.43 |
| Ag9–Se4 | 2.766 | 1 | 0.278 | 1.33 | 1.44 |
| Ag8–Se6 | 2.776 | 1 | 0.281 | 1.33 | 1.44 |
| Ag9–Se5 | 2.776 | 1 | 0.276 | 1.33 | 1.44 |
| Ag14–Se7 | 2.776 | 1 | 0.270 | 1.33 | 1.44 |
| Ag17–Se8 | 2.807 | 1 | 0.265 | 1.35 | 1.46 |
| Ag14–Se8 | 2.852 | 1 | 0.245 | 1.37 | 1.48 |
| Ag9–Se3 | 2.855 | 1 | 0.235 | 1.37 | 1.48 |
| Ag8–Se11 | 2.864 | 1 | 0.228 | 1.37 | 1.49 |
| Ag19–Se2 | 2.880 | 1 | 0.233 | 1.38 | 1.50 |
| Ag4–Se1 | 2.910 | 1 | 0.202 | 1.40 | 1.51 |
| Ag11–Se8 | 2.966 | 1 | 0.194 | 1.42 | 1.54 |
| Ag15–Se9 | 2.983 | 1 | 0.175 | 1.43 | 1.55 |
| Ag6–Se3 | 3.067 | 1 | 0.156 | 1.47 | 1.59 |
| Ag10–Se10 | 3.071 | 1 | 0.188 | 1.47 | 1.60 |
| Ag2–Se4 | 3.091 | 1 | 0.152 | 1.48 | 1.61 |
| Ag12–Ag19 | 2.884 | 1 | 0.196 | 1.44 | 1.44 |
| Ag19–Ag7 | 2.889 | 1 | 0.198 | 1.44 | 1.44 |
| Ag19–Ag5 | 2.904 | 1 | 0.192 | 1.45 | 1.45 |
| Ag15–Ag9 | 2.905 | 1 | 0.191 | 1.45 | 1.45 |
| Ag16–Ag17 | 2.927 | 1 | 0.186 | 1.46 | 1.46 |
| Ag16–Ag18 | 2.950 | 1 | 0.179 | 1.48 | 1.48 |
| Ag16–Ag20 | 2.952 | 1 | 0.181 | 1.48 | 1.48 |
| Ag13–Ag6 | 2.958 | 1 | 0.182 | 1.48 | 1.48 |
| Ag11–Ag12 | 2.966 | 1 | 0.166 | 1.48 | 1.48 |
| Ag13–Ag8 | 3.005 | 1 | 0.160 | 1.50 | 1.50 |
| Ag1–Ag4 | 3.018 | 1 | 0.153 | 1.51 | 1.51 |
| Ag14–Ag3 | 3.022 | 1 | 0.155 | 1.51 | 1.51 |
| Ag11–Ag14 | 3.029 | 1 | 0.151 | 1.51 | 1.51 |
| Ag14–Ag16 | 3.032 | 1 | 0.157 | 1.52 | 1.52 |
| Ag17–Ag9 | 3.036 | 1 | 0.150 | 1.52 | 1.52 |
| Ag10–Ag20 | 3.049 | 1 | 0.143 | 1.52 | 1.52 |
| Ag13–Ag7 | 3.068 | 1 | 0.148 | 1.53 | 1.53 |
| Ag1–Ag2 | 3.094 | 1 | 0.129 | 1.55 | 1.55 |
| Ag10–Ag19 | 3.168 | 1 | 0.118 | 1.58 | 1.58 |
| Ag1–Ag6 | 3.218 | 1 | 0.116 | 1.61 | 1.61 |
| Ag18–Ag20 | 3.220 | 1 | 0.112 | 1.61 | 1.61 |
| Ag2–Ag3 | 3.240 | 1 | 0.101 | 1.62 | 1.62 |
| Ag10–Ag7 | 3.240 | 1 | 0.106 | 1.62 | 1.62 |
| Ag15–Ag18 | 3.275 | 1 | 0.101 | 1.64 | 1.64 |
| Ag5–Ag8 | 3.290 | 1 | 0.100 | 1.65 | 1.65 |
| Ag3–Ag9 | 3.350 | 1 | 0.102 | 1.68 | 1.68 |
| Ag14–Ag17 | 3.391 | 1 | 0.092 | 1.70 | 1.70 |
| Ag1–Ag7 | 3.422 | 1 | 0.094 | 1.71 | 1.71 |
| Ag2–Ag9 | 3.442 | 1 | 0.085 | 1.72 | 1.72 |

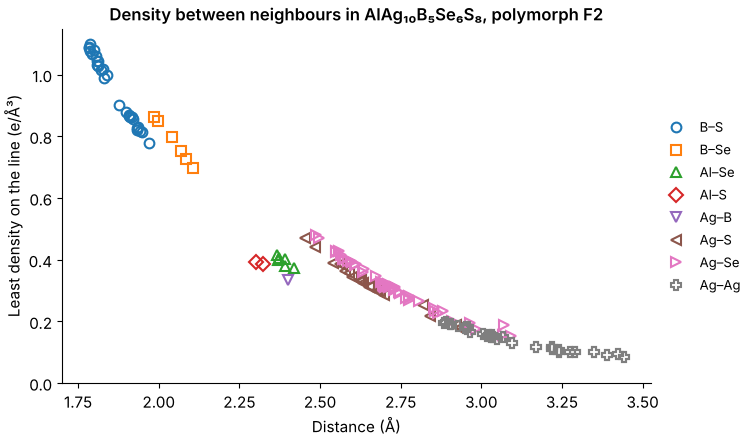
The least electron density on the straight line between each pair of neighbours, against their distance.

This is the density in e/Å³ along the densest contact of each pair of elements, against the share of the way from the first atom to the second.

| Share | B–S, 1.79 Å | B–Se, 1.99 Å | Al–Se, 2.37 Å | Al–S, 2.30 Å | Ag–B, 2.40 Å | Ag–S, 2.45 Å | Ag–Se, 2.49 Å | Ag–Ag, 2.89 Å |
| --- | --- | --- | --- | --- | --- | --- | --- | --- |
| 0.15 | 4.51 | 2.93 | 11.1 | 12.2 | 19.3 | 19.1 | 18.7 | 14.9 |
| 0.20 | 1.69 | 1.19 | 3.25 | 3.71 | 12.1 | 11.8 | 11.3 | 7.22 |
| 0.25 | 1.16 | 0.912 | 1.06 | 1.21 | 6.23 | 5.85 | 5.48 | 2.96 |
| 0.30 | 1.1 | 0.873 | 0.518 | 0.54 | 2.96 | 2.69 | 2.48 | 1.25 |
| 0.35 | 1.12 | 0.864 | 0.416 | 0.4 | 1.45 | 1.29 | 1.21 | 0.596 |
| 0.40 | 1.15 | 0.866 | 0.434 | 0.41 | 0.789 | 0.722 | 0.693 | 0.334 |
| 0.45 | 1.2 | 0.889 | 0.489 | 0.472 | 0.497 | 0.51 | 0.511 | 0.229 |
| 0.50 | 1.27 | 0.945 | 0.569 | 0.57 | 0.376 | 0.473 | 0.484 | 0.198 |
| 0.55 | 1.35 | 1.04 | 0.678 | 0.704 | 0.338 | 0.537 | 0.542 | 0.223 |
| 0.60 | 1.45 | 1.2 | 0.827 | 0.879 | 0.344 | 0.678 | 0.67 | 0.321 |
| 0.65 | 1.55 | 1.53 | 1.03 | 1.09 | 0.382 | 0.884 | 0.871 | 0.578 |
| 0.70 | 1.77 | 2.48 | 1.41 | 1.31 | 0.442 | 1.13 | 1.21 | 1.24 |
| 0.75 | 2.83 | 5.77 | 2.54 | 1.55 | 0.509 | 1.39 | 2.07 | 2.95 |
| 0.80 | 7.7 | 17.2 | 7.33 | 2.48 | 0.62 | 1.99 | 5.7 | 7.24 |
| 0.85 | 26.7 | 51.4 | 27.8 | 8.96 | 1.26 | 6.57 | 22.6 | 14.9 |

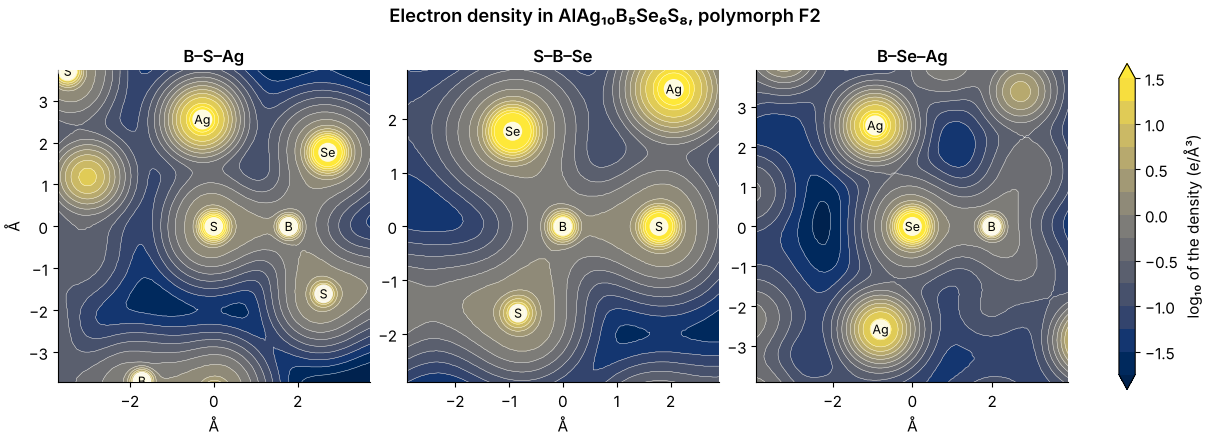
The density of all electrons in planes through B–S–Ag, S–B–Se and B–Se–Ag, with contours a quarter of a decade apart. Atoms within 0.35 Å of a plane are labelled.

The electron localisation function, ELF, is near 1 where electrons pair, 0.5 in a uniform gas, and near 0 between closed shells. It was found from the smooth valence orbitals on a grid of 50×80×80 points, so it is only qualitative near a nucleus, and means nothing inside the cores. These are its values along the same lines.

| Share | B–S | B–Se | Al–Se | Al–S | Ag–B | Ag–S | Ag–Se | Ag–Ag |
| --- | --- | --- | --- | --- | --- | --- | --- | --- |
| 0.25 | 0.72 | 0.72 | 0.64 | 0.52 | 0.59 | 0.59 | 0.58 | 0.53 |
| 0.30 | 0.85 | 0.84 | 0.80 | 0.73 | 0.51 | 0.49 | 0.46 | 0.40 |
| 0.35 | 0.90 | 0.89 | 0.86 | 0.83 | 0.39 | 0.33 | 0.30 | 0.27 |
| 0.40 | 0.92 | 0.90 | 0.89 | 0.88 | 0.28 | 0.19 | 0.19 | 0.20 |
| 0.45 | 0.92 | 0.90 | 0.89 | 0.90 | 0.23 | 0.17 | 0.20 | 0.15 |
| 0.50 | 0.91 | 0.89 | 0.89 | 0.91 | 0.24 | 0.29 | 0.36 | 0.12 |
| 0.55 | 0.90 | 0.88 | 0.89 | 0.92 | 0.33 | 0.56 | 0.60 | 0.13 |
| 0.60 | 0.87 | 0.85 | 0.88 | 0.92 | 0.44 | 0.78 | 0.77 | 0.17 |
| 0.65 | 0.82 | 0.82 | 0.87 | 0.92 | 0.53 | 0.88 | 0.84 | 0.25 |
| 0.70 | 0.72 | 0.76 | 0.83 | 0.89 | 0.53 | 0.89 | 0.85 | 0.39 |
| 0.75 | 0.55 | 0.67 | 0.78 | 0.84 | 0.42 | 0.86 | 0.81 | 0.53 |

| Pair | Mean ELF where the density is least |
| --- | --- |
| B–S | 0.82 |
| B–Se | 0.90 |
| Al–Se | 0.87 |
| Al–S | 0.86 |
| Ag–B | 0.37 |
| Ag–S | 0.19 |
| Ag–Se | 0.21 |
| Ag–Ag | 0.10 |

Only the outer shell of Al and B counts in this ELF, which raises it beside those elements even where a bond is ionic. A high value there doesn't show covalent bonding.

Its maxima above 0.6 that lie over 0.45 Å from every nucleus mark bonding pairs, lone pairs, or the closed outer shell of an anion or a cation. One this close to a heavy atom can lie inside its core. In a void with almost no density the function is unreliable. Those over 0.5 Å beyond the nearest atom's covalent radius aren't listed. This is the highest beside each site.

| Nearest site | ELF | Fractional position | Distance (Å) | Next nearest | Its distance (Å) |
| --- | --- | --- | --- | --- | --- |
| S13 | 0.95 | 0.780 0.525 0.262 | 0.83 | B7 | 2.22 |
| S5 | 0.95 | 0.280 0.025 0.788 | 0.78 | B2 | 2.20 |
| S14 | 0.95 | 0.020 0.512 0.325 | 0.86 | B3 | 2.26 |
| S1 | 0.95 | 0.320 0.025 0.112 | 0.91 | B8 | 2.38 |
| S2 | 0.95 | 0.560 0.838 0.075 | 0.89 | B4 | 2.31 |
| S6 | 0.94 | 0.520 0.000 0.825 | 0.88 | B8 | 2.30 |
| S10 | 0.94 | 0.080 0.338 0.562 | 0.90 | B3 | 2.29 |
| S9 | 0.94 | 0.760 0.425 0.512 | 0.82 | B3 | 2.28 |
| S7 | 0.93 | 0.820 0.150 0.775 | 0.80 | Ag20 | 2.05 |
| S16 | 0.93 | 0.000 0.150 0.038 | 0.81 | Ag14 | 1.98 |
| S15 | 0.93 | 0.260 0.600 0.225 | 0.86 | Ag11 | 2.28 |
| B8 | 0.93 | 0.580 0.962 0.038 | 0.78 | S2 | 1.08 |
| B6 | 0.93 | 0.220 0.525 0.388 | 0.89 | S14 | 1.03 |
| B3 | 0.93 | 0.080 0.450 0.525 | 0.78 | S10 | 1.06 |
| B2 | 0.93 | 0.120 0.050 0.762 | 0.84 | S5 | 0.96 |
| B7 | 0.93 | 0.460 0.600 0.250 | 0.87 | S15 | 0.97 |
| S8 | 0.93 | 0.500 0.625 0.538 | 0.75 | Ag4 | 1.83 |
| Se2 | 0.92 | 0.760 0.812 0.888 | 0.90 | B1 | 2.40 |
| S12 | 0.92 | 0.100 0.362 0.800 | 0.87 | B9 | 2.27 |
| Se9 | 0.92 | 0.580 0.600 0.825 | 0.84 | Al2 | 2.83 |
| S11 | 0.92 | 0.660 0.612 0.075 | 0.97 | Al2 | 1.34 |
| B1 | 0.92 | 0.900 0.038 0.938 | 0.90 | S16 | 1.01 |
| B4 | 0.92 | 0.640 0.962 0.162 | 0.85 | S2 | 0.98 |
| S3 | 0.92 | 0.180 0.112 0.588 | 0.91 | Al1 | 1.41 |
| Se10 | 0.92 | 0.300 0.700 0.838 | 0.87 | B9 | 2.34 |
| B10 | 0.92 | 0.100 0.088 0.975 | 0.93 | S16 | 1.02 |
| B9 | 0.92 | 0.140 0.462 0.650 | 0.94 | S10 | 0.95 |
| Se3 | 0.91 | 0.280 0.012 0.300 | 0.88 | Ag9 | 2.64 |
| S4 | 0.91 | 0.680 0.862 0.312 | 0.85 | B4 | 2.26 |
| Se4 | 0.91 | 0.740 0.200 0.350 | 0.81 | B4 | 2.36 |
| Se11 | 0.91 | 0.120 0.725 0.162 | 0.86 | Ag12 | 2.56 |
| Se1 | 0.91 | 0.400 0.925 0.662 | 0.88 | Ag4 | 2.66 |
| Al2 | 0.91 | 0.900 0.650 0.062 | 1.12 | Se11 | 1.28 |
| Se5 | 0.90 | 0.460 0.162 0.588 | 1.06 | Al1 | 1.37 |
| B5 | 0.90 | 0.760 0.650 0.462 | 0.86 | Se6 | 1.22 |
| Se8 | 0.90 | 0.280 0.312 0.225 | 0.80 | Ag17 | 2.27 |
| Se7 | 0.90 | 0.820 0.488 0.038 | 1.08 | Al2 | 1.33 |
| Se6 | 0.90 | 0.820 0.762 0.425 | 0.79 | Ag8 | 2.10 |
| Al1 | 0.90 | 0.360 0.000 0.575 | 1.19 | Se1 | 1.19 |
| Se12 | 0.90 | 0.260 0.175 0.962 | 1.03 | B10 | 1.08 |
| Ag10 | 0.63 | 0.920 0.512 0.750 | 0.55 | B9 | 2.01 |
| Ag17 | 0.63 | 0.560 0.338 0.212 | 0.52 | S13 | 2.09 |
| Ag20 | 0.63 | 0.800 0.325 0.850 | 0.51 | Se7 | 2.25 |
| Ag14 | 0.63 | 0.940 0.225 0.125 | 0.53 | S16 | 2.15 |
| Ag16 | 0.62 | 0.600 0.212 0.925 | 0.53 | S6 | 2.14 |
| Ag3 | 0.62 | 0.080 0.212 0.338 | 0.52 | Se8 | 2.20 |
| Ag7 | 0.62 | 0.960 0.788 0.725 | 0.52 | Se2 | 2.17 |
| Ag15 | 0.62 | 0.400 0.412 0.600 | 0.54 | S10 | 2.09 |
| Ag12 | 0.62 | 0.220 0.575 0.988 | 0.51 | S12 | 2.15 |
| Ag13 | 0.62 | 0.180 0.775 0.525 | 0.51 | Se1 | 2.08 |
| Ag8 | 0.62 | 0.940 0.812 0.350 | 0.53 | Se6 | 2.28 |
| Ag6 | 0.62 | 0.360 0.788 0.350 | 0.52 | S15 | 2.19 |
| Ag11 | 0.62 | 0.220 0.462 0.112 | 0.51 | S15 | 2.19 |
| Ag4 | 0.62 | 0.440 0.712 0.675 | 0.53 | Se10 | 2.20 |
| Ag2 | 0.62 | 0.740 0.088 0.488 | 0.52 | S4 | 2.18 |
| Ag9 | 0.62 | 0.440 0.188 0.388 | 0.52 | Se3 | 2.36 |
| Ag19 | 0.62 | 0.020 0.775 0.912 | 0.52 | Se2 | 2.40 |
| Ag5 | 0.62 | 0.960 0.950 0.075 | 0.54 | S16 | 2.03 |
| Ag1 | 0.62 | 0.740 0.950 0.612 | 0.49 | S7 | 2.13 |
| Ag18 | 0.62 | 0.440 0.338 0.862 | 0.53 | Se12 | 2.24 |

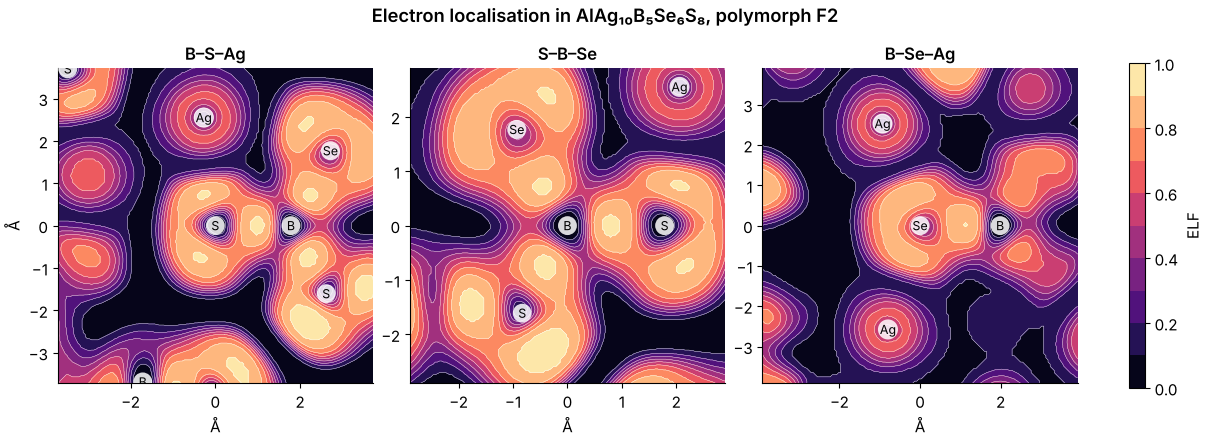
The electron localisation function of the valence electrons in planes through B–S–Ag, S–B–Se and B–Se–Ag. Atoms within 0.35 Å of a plane are labelled, and values inside their cores mean nothing. Any specks or ragged edges where the density is low are numerical noise.

VASP averages an electron's electrostatic energy in the smooth density over a small sphere round each nucleus. Between atoms of one element, a lower energy tends to bind the core electrons more tightly. It isn't a core level, which also feels exchange and correlation, and the true shape of the atom's own shells inside its sphere. So calculated core levels can split by more or less. These are VASP's values in eV, with the atoms in order of atomic number.

```
 average (electrostatic) potential at core
       1 -30.3502       2 -30.4925       3 -30.7697       4 -30.6051       5 -30.6578
       6 -30.5786       7 -30.5681       8 -30.6607       9 -30.4719      10 -30.4757
      11 -79.2763      12 -79.2354      13-140.5749      14-140.7750      15-140.4612
      16-140.1459      17-140.3536      18-140.8318      19-140.8098      20-140.8544
      21-140.8740      22-140.8744      23-140.4007      24-140.2942      25-140.6412
      26-140.9699      27-141.0040      28-140.6440      29 -57.9323      30 -57.5912
      31 -57.6608      32 -58.5292      33 -58.0827      34 -58.1877      35 -58.0120
      36 -58.0365      37 -57.6036      38 -58.1846      39 -57.9531      40 -58.1491
      41 -94.8152      42 -94.5858      43 -94.7666      44 -94.5159      45 -94.5927
      46 -94.5811      47 -94.5794      48 -94.4497      49 -94.6368      50 -95.1759
      51 -94.7788      52 -94.5806      53 -95.0423      54 -94.7371      55 -94.7840
      56 -95.1566      57 -94.6902      58 -94.5798      59 -94.7427      60 -94.6221
```

| Site | Energy at the core (eV) | Below the element's mean (eV) | Madelung potential of the Bader charges (V) | Of the nominal charges (V) |
| --- | --- | --- | --- | --- |
| Al1 | -79.276 | +0.02 | -16.77 | -26.18 |
| Al2 | -79.235 | -0.02 | -17.04 | -27.67 |
| Ag1 | -94.815 | +0.09 | -3.40 | -9.53 |
| Ag2 | -94.586 | -0.13 | -4.64 | -9.80 |
| Ag3 | -94.767 | +0.05 | -2.98 | -8.74 |
| Ag4 | -94.516 | -0.20 | -4.59 | -11.87 |
| Ag5 | -94.593 | -0.13 | -4.81 | -10.51 |
| Ag6 | -94.581 | -0.14 | -4.73 | -10.49 |
| Ag7 | -94.579 | -0.14 | -2.14 | -7.75 |
| Ag8 | -94.450 | -0.27 | -4.13 | -10.60 |
| Ag9 | -94.637 | -0.08 | -2.88 | -8.86 |
| Ag10 | -95.176 | +0.46 | -2.12 | -5.41 |
| Ag11 | -94.779 | +0.06 | -3.84 | -10.79 |
| Ag12 | -94.581 | -0.14 | -4.98 | -11.14 |
| Ag13 | -95.042 | +0.32 | -2.59 | -8.59 |
| Ag14 | -94.737 | +0.02 | -3.58 | -9.00 |
| Ag15 | -94.784 | +0.06 | -4.74 | -9.52 |
| Ag16 | -95.157 | +0.44 | -2.44 | -8.19 |
| Ag17 | -94.690 | -0.03 | -2.58 | -8.33 |
| Ag18 | -94.580 | -0.14 | -3.35 | -9.37 |
| Ag19 | -94.743 | +0.02 | -2.84 | -8.53 |
| Ag20 | -94.622 | -0.10 | -4.76 | -10.30 |
| B1 | -30.350 | -0.21 | -14.75 | -30.99 |
| B2 | -30.492 | -0.07 | -17.44 | -29.69 |
| B3 | -30.770 | +0.21 | -17.30 | -28.32 |
| B4 | -30.605 | +0.04 | -15.05 | -30.20 |
| B5 | -30.658 | +0.09 | -14.40 | -29.63 |
| B6 | -30.579 | +0.02 | -14.89 | -30.02 |
| B7 | -30.568 | +0.01 | -17.41 | -30.28 |
| B8 | -30.661 | +0.10 | -17.73 | -30.41 |
| B9 | -30.472 | -0.09 | -13.69 | -28.52 |
| B10 | -30.476 | -0.09 | -14.79 | -30.44 |
| Se1 | -57.932 | -0.06 | +8.37 | +16.75 |
| Se2 | -57.591 | -0.40 | +5.99 | +17.94 |
| Se3 | -57.661 | -0.33 | +9.05 | +16.89 |
| Se4 | -58.529 | +0.54 | +7.82 | +21.56 |
| Se5 | -58.083 | +0.09 | +8.52 | +17.45 |
| Se6 | -58.188 | +0.19 | +6.75 | +20.13 |
| Se7 | -58.012 | +0.02 | +8.53 | +17.07 |
| Se8 | -58.036 | +0.04 | +6.84 | +19.68 |
| Se9 | -57.604 | -0.39 | +8.58 | +15.86 |
| Se10 | -58.185 | +0.19 | +6.86 | +20.12 |
| Se11 | -57.953 | -0.04 | +8.05 | +15.43 |
| Se12 | -58.149 | +0.16 | +6.50 | +19.27 |
| S1 | -140.575 | -0.08 | +13.10 | +24.77 |
| S2 | -140.775 | +0.12 | +13.48 | +24.73 |
| S3 | -140.461 | -0.20 | +14.57 | +23.46 |
| S4 | -140.146 | -0.51 | +10.22 | +20.85 |
| S5 | -140.354 | -0.30 | +14.14 | +25.81 |
| S6 | -140.832 | +0.17 | +12.50 | +24.17 |
| S7 | -140.810 | +0.15 | +12.68 | +24.86 |
| S8 | -140.854 | +0.20 | +12.36 | +25.94 |
| S9 | -140.874 | +0.22 | +13.70 | +26.94 |
| S10 | -140.874 | +0.22 | +13.69 | +27.02 |
| S11 | -140.401 | -0.26 | +14.29 | +21.64 |
| S12 | -140.294 | -0.36 | +9.46 | +20.96 |
| S13 | -140.641 | -0.02 | +14.27 | +26.02 |
| S14 | -140.970 | +0.31 | +13.48 | +25.78 |
| S15 | -141.004 | +0.35 | +12.95 | +24.83 |
| S16 | -140.644 | -0.01 | +11.77 | +24.74 |

The Madelung potentials are Ewald sums over point charges at the other nuclei. A higher one binds electrons more tightly, but it leaves out the atom's own charge and the shapes of its neighbours, so it need not follow small shifts. Their energy, E = ½ Σ qV, is -5.39 eV per atom with the Bader charges and -20.55 with the nominal ones.

## Thermal expansion and heat capacity of polymorph F2

The phonons here are calculated in the learned interatomic potential that was used for the structure search.

A harmonic crystal doesn't expand. A real one does because its frequencies change with strain, so that straining it can lower the phonons' free energy at the cost of some elastic energy. Two routes are taken. The first expands to first order about the static structure, which gives every direction. The second finds the least of the free energy over several volumes, which also gives the bulk modulus against temperature, but it keeps the static shape of the cell at each volume. Neither includes the change of frequency that the phonons' own amplitudes bring.

Polymorph F2 is an ensemble of orderings. The values are for ordering F2-1 (P1, 60 atoms) and ordering F2-37 (P1, 60 atoms), which stand for 94% and 6% of its weight at 300 K, each for itself and for any uncalculated orderings that are assigned to it. Its values are their averages with those weights, scaled to add up to one, at every temperature, and a spread is their weighted standard deviation. Each is a periodic ordering, so disorder within a crystal isn't included.

### Ordering F2-1

The ordering (P1, 60 atoms) was taken from DFT and relaxed again in the learned potential, since phonons need a structure at rest in the forces that are used. Its volume went from 19.655 to 19.511 Å³ per atom, a change of −0.7%, and the furthest that an atom moved within the cell was 0.115 Å. The conventional cell is then a = 8.212, b = 12.243 and c = 12.723 Å, with α = 106.2°, β = 99.9° and γ = 101.1°.

The force constants come from moving each of the 60 atoms of the primitive cell by ±0.02 Å along three axes, in a supercell of 2040 atoms whose shortest repeat is 36.8 Å. On a mesh of 8×6×6 wave vectors, which avoids Γ, the frequencies reach 28.94 THz and average 7.42 THz. The lowest is 0.16 THz, so none is imaginary.

The mesh's modes are spread as follows, per atom of the crystal. Each mode is divided among the elements by their shares of its kinetic energy.

| Frequency (THz) | All | B | Al | S | Se | Ag |
| --- | --- | --- | --- | --- | --- | --- |
| 0.00 to 0.96 | 0.2035 | 0.0012 | 0.0007 | 0.0084 | 0.0234 | 0.1698 |
| 0.96 to 1.93 | 0.4718 | 0.0031 | 0.0022 | 0.0245 | 0.0669 | 0.3751 |
| 1.93 to 2.89 | 0.3608 | 0.0037 | 0.0061 | 0.0287 | 0.0739 | 0.2483 |
| 2.89 to 3.86 | 0.2120 | 0.0079 | 0.0044 | 0.0527 | 0.0754 | 0.0717 |
| 3.86 to 4.82 | 0.2558 | 0.0090 | 0.0031 | 0.0649 | 0.1198 | 0.0590 |
| 4.82 to 5.79 | 0.1858 | 0.0055 | 0.0035 | 0.0498 | 0.0893 | 0.0377 |
| 5.79 to 6.75 | 0.2010 | 0.0092 | 0.0006 | 0.0992 | 0.0708 | 0.0213 |
| 6.75 to 7.72 | 0.1177 | 0.0075 | 0.0027 | 0.0619 | 0.0345 | 0.0111 |
| 7.72 to 8.68 | 0.1333 | 0.0081 | 0.0038 | 0.0996 | 0.0174 | 0.0044 |
| 8.68 to 9.65 | 0.0542 | 0.0063 | 0.0027 | 0.0415 | 0.0029 | 0.0009 |
| 9.65 to 10.61 | 0.0750 | 0.0052 | 0.0254 | 0.0349 | 0.0092 | 0.0003 |
| 10.61 to 11.58 | 0.1292 | 0.0283 | 0.0243 | 0.0668 | 0.0094 | 0.0003 |
| 11.58 to 12.54 | 0.0833 | 0.0359 | 0.0114 | 0.0332 | 0.0028 | 0.0001 |
| 12.54 to 13.51 | 0.0500 | 0.0217 | 0.0078 | 0.0189 | 0.0016 | 0.0000 |
| 13.51 to 14.47 | 0.0333 | 0.0048 | 0.0010 | 0.0275 | 0.0001 | 0.0000 |
| 14.47 to 15.44 | 0.0333 | 0.0037 | 0.0003 | 0.0292 | 0.0001 | 0.0000 |
| 17.37 to 18.33 | 0.0333 | 0.0294 | 0.0000 | 0.0033 | 0.0007 | 0.0000 |
| 18.33 to 19.30 | 0.0333 | 0.0282 | 0.0000 | 0.0048 | 0.0004 | 0.0000 |
| 19.30 to 20.26 | 0.0667 | 0.0563 | 0.0000 | 0.0097 | 0.0007 | 0.0000 |
| 21.23 to 22.19 | 0.0453 | 0.0382 | 0.0000 | 0.0068 | 0.0002 | 0.0000 |
| 22.19 to 23.16 | 0.0381 | 0.0324 | 0.0000 | 0.0054 | 0.0002 | 0.0000 |
| 23.16 to 24.12 | 0.0167 | 0.0140 | 0.0000 | 0.0024 | 0.0003 | 0.0000 |
| 25.09 to 26.05 | 0.0500 | 0.0418 | 0.0000 | 0.0081 | 0.0001 | 0.0000 |
| 26.05 to 27.02 | 0.0500 | 0.0419 | 0.0000 | 0.0081 | 0.0000 | 0.0000 |
| 27.98 to 28.95 | 0.0667 | 0.0568 | 0.0000 | 0.0098 | 0.0000 | 0.0000 |

#### Heat capacity and entropy

With x = hν/kT, a mode adds k·x²eˣ/(eˣ − 1)² to the heat capacity, k[x/(eˣ − 1) − ln(1 − e⁻ˣ)] to the entropy, and hν/2 + kT ln(1 − e⁻ˣ) to the free energy. These are averaged over the mesh, and given per atom. The mean square frequency is 106.92 THz², which corresponds to a Debye temperature of (h/k)·√(5⟨ν²⟩/3) = 641 K.

| T (K) | Free energy (meV) | Energy (meV) | Entropy (k) | Cv (k) | Cv (J/(g K)) |
| --- | --- | --- | --- | --- | --- |
| 0 | 46.00 | 46.00 | 0.0000 | 0.0000 | 0.0000 |
| 30 | 45.62 | 46.71 | 0.4211 | 0.6598 | 0.0871 |
| 40 | 45.17 | 47.38 | 0.6414 | 0.8762 | 0.1156 |
| 50 | 44.52 | 48.21 | 0.8573 | 1.0613 | 0.1401 |
| 75 | 42.12 | 50.92 | 1.3607 | 1.4267 | 0.1883 |
| 100 | 38.70 | 54.29 | 1.8097 | 1.6938 | 0.2235 |
| 125 | 34.36 | 58.17 | 2.2103 | 1.8954 | 0.2502 |
| 150 | 29.20 | 62.43 | 2.5703 | 2.0524 | 0.2709 |
| 200 | 16.74 | 71.79 | 3.1942 | 2.2813 | 0.3011 |
| 250 | 1.81 | 81.99 | 3.7214 | 2.4403 | 0.3221 |
| 300 | −15.22 | 92.76 | 4.1770 | 2.5558 | 0.3373 |
| 350 | −34.10 | 103.97 | 4.5778 | 2.6416 | 0.3486 |
| 400 | −54.61 | 115.49 | 4.9349 | 2.7065 | 0.3572 |
| 450 | −76.58 | 127.27 | 5.2567 | 2.7562 | 0.3638 |
| 500 | −99.87 | 139.23 | 5.5492 | 2.7950 | 0.3689 |
| 600 | −149.96 | 163.57 | 6.0640 | 2.8500 | 0.3761 |
| 700 | −204.17 | 188.30 | 6.5062 | 2.8861 | 0.3809 |
| 800 | −261.94 | 213.28 | 6.8934 | 2.9109 | 0.3842 |
| 900 | −322.85 | 238.44 | 7.2373 | 2.9285 | 0.3865 |
| 1000 | −386.57 | 263.74 | 7.5465 | 2.9414 | 0.3882 |

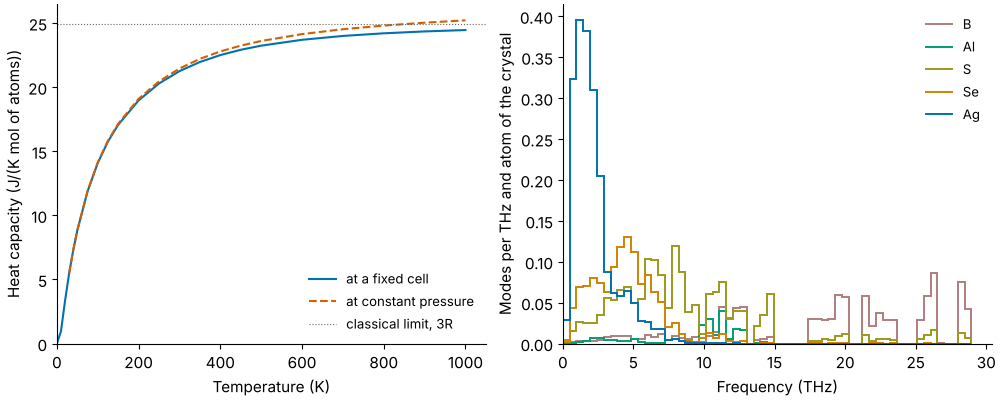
The lattice's heat capacity in ordering F2-1 (left), and the density of the phonons from which it comes, divided among the elements by their shares of each mode's kinetic energy (right).

#### Stiffness

The cell was strained by ±0.6% in each of the six Voigt directions, with shears as engineering strains, and its atoms were relaxed each time. x, y and z are the Cartesian axes in which the conventional cell's unit vectors are a = (1.000, 0.000, 0.000), b = (−0.192, 0.981, 0.000), c = (−0.173, −0.317, 0.932). Stresses are in GPa, and positive in tension.

| Strain | xx | yy | zz | yz | xz | xy | Energy (meV/atom) | Largest shift (Å) |
| --- | --- | --- | --- | --- | --- | --- | --- | --- |
| +xx | 0.503 | 0.170 | 0.170 | −0.027 | −0.021 | −0.045 | 0.182 | 0.042 |
| −xx | −0.512 | −0.178 | −0.173 | 0.028 | 0.019 | 0.052 | 0.190 | 0.061 |
| +yy | 0.167 | 0.376 | 0.175 | −0.019 | 0.011 | −0.017 | 0.141 | 0.027 |
| −yy | −0.179 | −0.393 | −0.185 | 0.020 | −0.012 | 0.016 | 0.145 | 0.034 |
| +zz | 0.166 | 0.177 | 0.307 | −0.016 | −0.026 | −0.014 | 0.116 | 0.049 |
| −zz | −0.174 | −0.184 | −0.318 | 0.018 | 0.022 | 0.013 | 0.115 | 0.057 |
| +yz | −0.027 | −0.019 | −0.017 | 0.080 | 0.002 | −0.005 | 0.031 | 0.020 |
| −yz | 0.027 | 0.019 | 0.018 | −0.081 | −0.002 | 0.005 | 0.031 | 0.017 |
| +xz | −0.025 | 0.012 | −0.020 | 0.002 | 0.109 | −0.012 | 0.042 | 0.023 |
| −xz | 0.021 | −0.012 | 0.024 | −0.001 | −0.111 | 0.012 | 0.040 | 0.025 |
| +xy | −0.045 | −0.016 | −0.016 | −0.005 | −0.012 | 0.071 | 0.028 | 0.033 |
| −xy | 0.051 | 0.018 | 0.018 | 0.005 | 0.012 | −0.068 | 0.025 | 0.031 |

Each column of the stiffness is the difference between two such stresses over 0.012. So C₁₁ = (0.503 − (−0.512))/0.012 = 84.6 GPa. Making the matrix symmetric and giving it the relaxed structure's symmetry changes no entry by more than 0.3 GPa.

| C (GPa) | xx | yy | zz | yz | xz | xy |
| --- | --- | --- | --- | --- | --- | --- |
| xx | 84.6 | 28.9 | 28.4 | −4.5 | −3.6 | −8.1 |
| yy | 28.9 | 64.1 | 30.1 | −3.2 | 2.0 | −2.8 |
| zz | 28.4 | 30.1 | 52.1 | −2.9 | −3.9 | −2.5 |
| yz | −4.5 | −3.2 | −2.9 | 13.4 | 0.3 | −0.8 |
| xz | −3.6 | 2.0 | −3.9 | 0.3 | 18.4 | −2.0 |
| xy | −8.1 | −2.8 | −2.5 | −0.8 | −2.0 | 11.6 |

Its least eigenvalue is 9.6 GPa, so it resists every strain. Its inverse is the compliance S, and one over the sum of S's upper left nine entries is the static bulk modulus under even pressure, 37.6 GPa.

#### Grüneisen parameters

The force constants were calculated again in each of the twelve strained cells. A mode with eigenvector e and angular frequency ω then has γᵢ = −⟨e|∂D/∂εᵢ|e⟩/(2ω²) = −∂ln ω/∂εᵢ, where D is the dynamical matrix, and its volume parameter is the mean of γ along x, y and z. The optical modes at Γ are these. Modes within 0.005 THz share their mean. No separate long-range electric term is added to the phonons, so the splitting of longitudinal from transverse optical modes is missing at Γ and rough near it.

| Mode | THz | Mostly | γ xx | γ yy | γ zz | γ volume |
| --- | --- | --- | --- | --- | --- | --- |
| 4 | 0.47 | Ag 89% | −26.05 | −3.58 | 12.69 | −5.65 |
| 5 | 0.60 | Ag 79% | −6.35 | −1.77 | 5.90 | −0.74 |
| 6 | 0.63 | Ag 84% | 1.24 | −1.45 | 3.50 | 1.10 |
| 7 | 0.66 | Ag 93% | −3.28 | −11.08 | 0.81 | −4.52 |
| 8 | 0.72 | Ag 82% | 0.73 | 0.68 | 1.68 | 1.03 |
| 9 | 0.79 | Ag 85% | 3.41 | 1.97 | −1.40 | 1.32 |
| 10 | 0.83 | Ag 88% | −0.16 | 1.22 | 2.70 | 1.25 |
| 11 | 0.86 | Ag 87% | 0.40 | −2.24 | −3.64 | −1.82 |
| 12 | 0.90 | Ag 88% | −2.27 | −2.46 | −1.31 | −2.02 |
| 13 | 0.94 | Ag 83% | −0.82 | 2.28 | −0.16 | 0.44 |
| 14 | 0.96 | Ag 74% | −4.07 | −2.85 | −1.12 | −2.68 |
| 15 | 1.02 | Ag 79% | 0.17 | 0.20 | −1.10 | −0.25 |
| 16 | 1.02 | Ag 88% | 1.82 | 2.34 | 2.21 | 2.12 |
| 17 | 1.09 | Ag 81% | 2.79 | 1.47 | 0.20 | 1.49 |
| 18 | 1.12 | Ag 80% | −0.57 | 0.80 | 0.44 | 0.23 |
| 19 | 1.14 | Ag 86% | 0.83 | 4.77 | 2.39 | 2.66 |
| 20 | 1.17 | Ag 77% | 1.86 | 2.15 | 1.66 | 1.89 |
| 21 | 1.21 | Ag 81% | −1.59 | 1.27 | 2.34 | 0.67 |
| 22 | 1.24 | Ag 80% | 0.10 | 3.35 | 1.59 | 1.68 |
| 23 | 1.31 | Ag 86% | 2.80 | 3.68 | 1.65 | 2.71 |
| 24 | 1.34 | Ag 80% | 0.95 | 1.71 | 0.98 | 1.21 |
| 25 | 1.37 | Ag 82% | 2.36 | 2.57 | 2.12 | 2.35 |
| 26 | 1.40 | Ag 79% | 0.71 | 1.25 | 0.22 | 0.73 |
| 27 | 1.43 | Ag 75% | 1.38 | 0.91 | 1.56 | 1.28 |
| 28 | 1.46 | Ag 80% | 2.83 | 0.92 | 1.32 | 1.69 |
| 29 | 1.51 | Ag 73% | 1.90 | 2.60 | 1.89 | 2.13 |
| 30 | 1.52 | Ag 79% | 0.96 | 1.48 | 2.48 | 1.64 |
| 31 | 1.56 | Ag 78% | 0.25 | 0.78 | 0.25 | 0.42 |
| 32 | 1.57 | Ag 77% | 1.55 | 1.36 | 1.21 | 1.37 |
| 33 | 1.61 | Ag 80% | 1.81 | 0.72 | 1.08 | 1.20 |
| 34 | 1.65 | Ag 78% | 1.54 | 2.87 | 1.75 | 2.05 |
| 35 | 1.68 | Ag 89% | 2.08 | 1.91 | 1.68 | 1.89 |
| 36 | 1.70 | Ag 79% | 2.05 | 2.01 | 2.13 | 2.06 |
| 37 | 1.73 | Ag 87% | 2.20 | 2.43 | 2.45 | 2.36 |
| 38 | 1.75 | Ag 76% | 2.56 | 0.94 | 0.95 | 1.48 |
| 39 | 1.79 | Ag 80% | 2.90 | 3.17 | 2.08 | 2.72 |
| 40 | 1.87 | Ag 71% | 1.18 | 1.62 | 1.97 | 1.59 |
| 41 | 1.93 | Ag 75% | 1.40 | 2.00 | 1.58 | 1.66 |
| 42 | 1.96 | Ag 85% | 1.68 | 2.57 | 1.62 | 1.95 |
| 43 | 1.98 | Ag 74% | 0.60 | 0.98 | 0.98 | 0.85 |
| 44 | 2.03 | Ag 78% | 0.81 | 1.62 | 1.26 | 1.23 |
| 45 | 2.06 | Ag 83% | 0.84 | 1.64 | 1.52 | 1.33 |
| 46 | 2.12 | Ag 78% | 0.99 | 1.96 | 1.01 | 1.32 |
| 47 | 2.15 | Ag 72% | 1.10 | 0.96 | 0.91 | 0.99 |
| 48 | 2.19 | Ag 77% | 1.16 | 1.59 | 1.23 | 1.33 |
| 49 | 2.22 | Ag 72% | 0.69 | 1.32 | 1.99 | 1.33 |
| 50 | 2.26 | Ag 76% | 1.53 | 1.52 | 1.94 | 1.66 |
| 51 | 2.30 | Ag 73% | 1.55 | 1.20 | 1.20 | 1.32 |
| 52 | 2.37 | Ag 70% | 0.93 | 1.58 | 2.05 | 1.52 |
| 53 | 2.44 | Ag 66% | 0.06 | 1.36 | 1.13 | 0.85 |
| 54 | 2.45 | Ag 55% | 1.09 | 0.88 | 0.93 | 0.97 |
| 55 | 2.47 | Ag 65% | 0.86 | 1.12 | 1.26 | 1.08 |
| 56 | 2.53 | Ag 63% | 0.38 | 1.16 | 0.88 | 0.81 |
| 57 | 2.55 | Ag 75% | 1.16 | 1.47 | 1.56 | 1.39 |
| 58 | 2.63 | Ag 68% | 1.14 | 1.58 | 1.24 | 1.32 |
| 59 | 2.65 | Ag 61% | 0.78 | 0.92 | 1.16 | 0.95 |
| 60 | 2.75 | Ag 75% | 1.17 | 1.78 | 1.41 | 1.45 |
| 61 | 2.83 | Ag 55% | 0.26 | 1.14 | 1.04 | 0.81 |
| 62 | 2.89 | Ag 44% | 0.65 | 1.40 | 0.94 | 1.00 |
| 63 | 2.93 | Ag 57% | 0.71 | 1.66 | 1.47 | 1.28 |
| 64 | 3.01 | Se 38% | 1.40 | 1.65 | 1.54 | 1.53 |
| 65 | 3.06 | Ag 42% | 0.82 | 1.26 | 1.20 | 1.09 |
| 66 | 3.15 | Ag 38% | 1.26 | 1.71 | 1.46 | 1.48 |
| 67 | 3.21 | Ag 39% | 0.74 | 0.71 | 0.57 | 0.67 |
| 68 | 3.22 | S 48% | 1.75 | 1.79 | 1.41 | 1.65 |
| 69 | 3.28 | Ag 62% | 0.60 | 1.08 | 1.51 | 1.07 |
| 70 | 3.36 | Se 48% | 0.43 | 1.39 | 0.93 | 0.92 |
| 71 | 3.39 | Se 45% | 1.18 | 0.84 | 0.36 | 0.79 |
| 72 | 3.54 | Se 43% | 1.10 | 1.15 | 0.93 | 1.06 |
| 73 | 3.65 | Se 50% | 0.73 | 1.42 | 0.44 | 0.87 |
| 74 | 3.74 | Se 50% | 1.12 | 0.75 | 1.22 | 1.03 |
| 75 | 3.86 | Se 47% | 0.73 | 0.97 | 1.22 | 0.97 |
| 76 | 3.89 | Se 58% | 1.11 | 0.76 | 0.80 | 0.89 |
| 77 | 3.92 | Se 42% | 1.45 | 1.17 | 1.15 | 1.25 |
| 78 | 4.01 | Se 54% | 1.67 | 1.26 | 1.25 | 1.39 |
| 79 | 4.06 | Se 57% | 0.65 | 0.60 | 0.34 | 0.53 |
| 80 | 4.12 | Se 43% | 1.32 | 1.60 | 1.15 | 1.36 |
| 81 | 4.18 | Se 42% | 0.95 | 0.77 | 1.21 | 0.98 |
| 82 | 4.27 | Se 47% | 1.33 | 1.13 | 1.74 | 1.40 |
| 83 | 4.34 | Se 47% | 2.21 | 1.17 | 1.89 | 1.76 |
| 84 | 4.44 | Se 48% | 0.92 | 1.01 | 0.78 | 0.90 |
| 85 | 4.47 | Se 48% | 1.25 | 1.24 | 1.18 | 1.22 |
| 86 | 4.56 | S 46% | 0.82 | 1.02 | 1.45 | 1.10 |
| 87 | 4.58 | Se 41% | 0.50 | 0.93 | 0.38 | 0.61 |
| 88 | 4.62 | Se 62% | 0.38 | 0.92 | 0.85 | 0.72 |
| 89 | 4.67 | Se 39% | 0.61 | 0.92 | 1.33 | 0.95 |
| 90 | 4.76 | Se 60% | 1.21 | 1.14 | 0.76 | 1.04 |
| 91 | 4.81 | Se 58% | 0.94 | 0.99 | 0.60 | 0.84 |
| 92 | 4.89 | Se 50% | 0.68 | 0.88 | 0.62 | 0.73 |
| 93 | 4.99 | Se 59% | 0.66 | 1.00 | 0.42 | 0.69 |
| 94 | 5.14 | S 43% | 1.90 | 1.38 | 1.55 | 1.61 |
| 95 | 5.17 | Se 49% | 0.84 | 1.00 | 0.64 | 0.83 |
| 96 | 5.27 | Se 57% | 0.81 | 1.17 | 0.34 | 0.78 |
| 97 | 5.35 | Se 44% | 0.46 | 0.97 | 0.28 | 0.57 |
| 98 | 5.39 | Se 50% | 1.02 | 1.23 | 1.14 | 1.13 |
| 99 | 5.45 | Se 57% | 0.86 | 0.97 | 0.37 | 0.73 |
| 100 | 5.62 | S 43% | 1.04 | 1.05 | 0.45 | 0.84 |
| 101 | 5.72 | Se 48% | 0.76 | 0.87 | 0.30 | 0.64 |
| 102 | 5.78 | Se 45% | 0.74 | 0.62 | 0.25 | 0.54 |
| 103 | 5.80 | S 56% | 0.81 | 0.61 | 0.50 | 0.64 |
| 104 | 5.87 | S 65% | 0.75 | 0.32 | 0.03 | 0.37 |
| 105 | 6.03 | Se 43% | 0.67 | 0.98 | 0.22 | 0.63 |
| 106 | 6.14 | Se 51% | 0.56 | 0.64 | 0.29 | 0.50 |
| 107 | 6.18 | S 44% | 0.25 | 0.94 | 0.08 | 0.42 |
| 108 | 6.24 | S 52% | 0.88 | 0.92 | 0.44 | 0.75 |
| 109 | 6.30 | S 41% | 0.67 | 1.11 | 0.35 | 0.71 |
| 110 | 6.34 | S 61% | 0.70 | 1.00 | 0.64 | 0.78 |
| 111 | 6.58 | S 56% | 0.43 | 0.75 | 0.48 | 0.55 |
| 112 | 6.63 | S 62% | 0.59 | 0.97 | 0.44 | 0.66 |
| 113 | 6.69 | S 43% | 0.63 | 0.60 | 0.36 | 0.53 |
| 114 | 6.77 | S 60% | 0.74 | 0.77 | 0.47 | 0.66 |
| 115 | 6.92 | Se 46% | 0.76 | 0.96 | 0.60 | 0.77 |
| 116 | 6.97 | S 55% | 0.49 | 0.71 | 0.43 | 0.54 |
| 117 | 7.06 | S 61% | 0.65 | 0.60 | 0.28 | 0.51 |
| 118 | 7.17 | S 51% | 0.68 | 0.69 | 0.46 | 0.61 |
| 119 | 7.33 | S 59% | 0.66 | 0.63 | 0.19 | 0.49 |
| 120 | 7.61 | S 57% | 0.61 | 0.76 | 0.42 | 0.60 |
| 121 | 7.77 | S 73% | 0.55 | 0.49 | 0.58 | 0.54 |
| 122 | 7.88 | S 76% | 0.54 | 0.29 | 0.37 | 0.40 |
| 123 | 7.91 | S 71% | 0.58 | 0.46 | 0.59 | 0.54 |
| 124 | 8.00 | S 75% | 0.36 | 0.56 | 0.57 | 0.50 |
| 125 | 8.15 | S 80% | 0.82 | 0.72 | 0.84 | 0.79 |
| 126 | 8.19 | S 66% | 0.36 | 0.35 | 0.42 | 0.38 |
| 127 | 8.24 | S 66% | 0.65 | 0.64 | 0.13 | 0.47 |
| 128 | 8.37 | S 82% | 0.46 | 0.49 | 0.77 | 0.57 |
| 129 | 8.58 | S 75% | 0.45 | 0.63 | 0.26 | 0.45 |
| 130 | 8.67 | S 74% | 0.49 | 0.37 | 0.38 | 0.41 |
| 131 | 9.65 | S 81% | 0.51 | 0.09 | 0.03 | 0.21 |
| 132 | 9.77 | S 72% | 0.46 | −0.03 | 0.26 | 0.23 |
| 133 | 9.96 | Al 49% | 0.71 | 0.42 | 0.38 | 0.50 |
| 134 | 10.12 | S 81% | 0.56 | 0.28 | 0.41 | 0.41 |
| 135 | 10.18 | S 64% | 0.50 | 0.20 | 0.30 | 0.34 |
| 136 | 10.48 | Al 73% | 0.85 | 0.81 | 0.72 | 0.79 |
| 137 | 10.86 | S 68% | 0.15 | −0.02 | 0.10 | 0.08 |
| 138 | 10.89 | S 67% | 0.41 | 0.14 | 0.18 | 0.24 |
| 139 | 11.01 | S 71% | −0.04 | 0.33 | 0.05 | 0.11 |
| 140 | 11.25 | Al 47% | 0.55 | 0.37 | 0.43 | 0.45 |
| 141 | 11.29 | S 45% | 0.65 | 0.41 | 0.48 | 0.51 |
| 142 | 11.40 | B 69% | −0.17 | −0.10 | 0.04 | −0.08 |
| 143 | 11.44 | S 56% | 0.03 | 0.16 | 0.22 | 0.14 |
| 144 | 11.50 | S 59% | 0.41 | 0.30 | 0.17 | 0.29 |
| 145 | 11.70 | B 81% | −0.27 | −0.23 | −0.31 | −0.27 |
| 146 | 11.74 | S 57% | 0.52 | 0.26 | 0.43 | 0.41 |
| 147 | 12.16 | B 47% | −0.24 | 0.09 | −0.37 | −0.18 |
| 148 | 12.27 | S 43% | 0.47 | 0.41 | 0.29 | 0.39 |
| 149 | 12.30 | B 54% | −0.51 | −0.19 | 0.23 | −0.16 |
| 150 | 12.62 | B 62% | −0.02 | −0.08 | −0.03 | −0.04 |
| 151 | 12.67 | B 51% | 0.00 | 0.17 | 0.21 | 0.13 |
| 152 | 12.76 | Al 39% | 0.69 | 0.65 | 0.58 | 0.64 |
| 153 | 13.89 | S 83% | 0.42 | 0.19 | 0.12 | 0.24 |
| 154 | 14.10 | S 81% | 0.70 | 0.29 | 0.36 | 0.45 |
| 155 | 14.59 | S 87% | 0.41 | 0.16 | 0.12 | 0.23 |
| 156 | 14.77 | S 88% | 0.61 | 0.21 | 0.31 | 0.38 |
| 157 | 17.70 | B 88% | 0.81 | 0.93 | 0.02 | 0.59 |
| 158 | 18.19 | B 88% | 0.40 | 0.71 | 0.34 | 0.48 |
| 159 | 18.60 | B 83% | 1.00 | 0.12 | −0.31 | 0.27 |
| 160 | 18.91 | B 86% | 0.55 | 0.58 | 0.56 | 0.56 |
| 161 | 19.59 | B 83% | 1.26 | 0.18 | 0.26 | 0.57 |
| 162 | 19.70 | B 88% | 0.64 | 0.62 | 0.63 | 0.63 |
| 163 | 19.87 | B 83% | 1.22 | 0.31 | 0.38 | 0.64 |
| 164 | 20.05 | B 83% | 0.78 | 0.26 | 0.03 | 0.36 |
| 165 | 21.47 | B 84% | 0.83 | −0.06 | 0.02 | 0.26 |
| 166 | 21.63 | B 85% | 0.82 | 0.26 | 0.49 | 0.52 |
| 167 | 22.19 | B 85% | 0.34 | 0.06 | 0.06 | 0.15 |
| 168 | 22.26 | B 86% | 0.15 | 0.15 | 0.24 | 0.18 |
| 169 | 22.92 | B 84% | 1.31 | 0.13 | 0.37 | 0.61 |
| 170 | 23.41 | B 84% | 0.32 | 0.35 | 0.20 | 0.29 |
| 171 | 25.25 | B 84% | 0.77 | 0.10 | 0.14 | 0.34 |
| 172 | 25.75 | B 83% | 0.58 | 0.22 | 0.14 | 0.31 |
| 173 | 25.85 | B 84% | 0.30 | 0.21 | 0.17 | 0.23 |
| 174 | 26.11 | B 84% | 0.55 | 0.22 | 0.42 | 0.40 |
| 175 | 26.22 | B 84% | 0.50 | 0.22 | 0.26 | 0.33 |
| 176 | 26.39 | B 84% | 0.44 | 0.27 | 0.33 | 0.35 |
| 177 | 27.98 | B 86% | 0.19 | 0.15 | 0.27 | 0.21 |
| 178 | 28.29 | B 85% | 0.40 | 0.14 | 0.29 | 0.28 |
| 179 | 28.45 | B 85% | 0.31 | 0.18 | 0.56 | 0.35 |
| 180 | 28.83 | B 85% | 0.66 | 0.03 | 0.28 | 0.32 |

Over the whole mesh, with the branches numbered by frequency at each wave vector:

| Branch | Range (THz) | Mean γ | Its standard deviation | Heat capacity at 300 K (k) | Mostly |
| --- | --- | --- | --- | --- | --- |
| 1 | 0.16 to 0.53 | −5.04 | 2.41 | 1.000 | Ag 83% |
| 2 | 0.22 to 0.60 | −1.95 | 1.75 | 0.999 | Ag 80% |
| 3 | 0.36 to 0.66 | −2.50 | 2.14 | 0.999 | Ag 83% |
| 4 | 0.48 to 0.69 | −1.70 | 2.17 | 0.999 | Ag 85% |
| 5 | 0.60 to 0.75 | −0.91 | 1.83 | 0.999 | Ag 84% |
| 6 | 0.64 to 0.77 | 0.25 | 1.43 | 0.999 | Ag 84% |
| 7 | 0.65 to 0.83 | 0.57 | 1.10 | 0.999 | Ag 84% |
| 8 | 0.72 to 0.88 | 0.29 | 0.92 | 0.999 | Ag 83% |
| 9 | 0.79 to 0.89 | −0.15 | 0.95 | 0.998 | Ag 84% |
| 10 | 0.82 to 0.93 | −0.07 | 0.92 | 0.998 | Ag 84% |
| 11 | 0.85 to 0.95 | 0.05 | 0.77 | 0.998 | Ag 85% |
| 12 | 0.88 to 0.98 | 0.08 | 1.08 | 0.998 | Ag 83% |
| 13 | 0.92 to 1.03 | −0.04 | 0.70 | 0.998 | Ag 81% |
| 14 | 0.96 to 1.06 | 0.25 | 0.86 | 0.998 | Ag 79% |
| 15 | 1.00 to 1.08 | 0.38 | 0.53 | 0.998 | Ag 79% |
| 16 | 1.02 to 1.11 | 0.54 | 0.50 | 0.998 | Ag 80% |
| 17 | 1.07 to 1.17 | 0.71 | 0.57 | 0.997 | Ag 80% |
| 18 | 1.10 to 1.19 | 1.05 | 0.56 | 0.997 | Ag 80% |
| 19 | 1.13 to 1.22 | 1.06 | 0.57 | 0.997 | Ag 80% |
| 20 | 1.16 to 1.25 | 1.51 | 0.55 | 0.997 | Ag 78% |
| 21 | 1.20 to 1.27 | 1.64 | 0.43 | 0.997 | Ag 79% |
| 22 | 1.23 to 1.31 | 1.54 | 0.39 | 0.997 | Ag 79% |
| 23 | 1.28 to 1.34 | 1.63 | 0.47 | 0.996 | Ag 80% |
| 24 | 1.30 to 1.37 | 1.59 | 0.37 | 0.996 | Ag 81% |
| 25 | 1.35 to 1.41 | 1.63 | 0.37 | 0.996 | Ag 81% |
| 26 | 1.39 to 1.45 | 1.70 | 0.33 | 0.996 | Ag 81% |
| 27 | 1.42 to 1.48 | 1.72 | 0.31 | 0.996 | Ag 79% |
| 28 | 1.45 to 1.50 | 1.78 | 0.35 | 0.995 | Ag 80% |
| 29 | 1.48 to 1.55 | 1.71 | 0.26 | 0.995 | Ag 79% |
| 30 | 1.51 to 1.57 | 1.74 | 0.28 | 0.995 | Ag 79% |
| 31 | 1.54 to 1.60 | 1.73 | 0.34 | 0.995 | Ag 80% |
| 32 | 1.58 to 1.64 | 1.67 | 0.26 | 0.995 | Ag 79% |
| 33 | 1.60 to 1.66 | 1.68 | 0.26 | 0.994 | Ag 80% |
| 34 | 1.63 to 1.70 | 1.72 | 0.23 | 0.994 | Ag 80% |
| 35 | 1.65 to 1.74 | 1.75 | 0.27 | 0.994 | Ag 81% |
| 36 | 1.70 to 1.79 | 1.72 | 0.28 | 0.994 | Ag 81% |
| 37 | 1.72 to 1.83 | 1.72 | 0.28 | 0.993 | Ag 79% |
| 38 | 1.76 to 1.88 | 1.86 | 0.23 | 0.993 | Ag 78% |
| 39 | 1.79 to 1.90 | 1.90 | 0.28 | 0.993 | Ag 78% |
| 40 | 1.85 to 1.92 | 1.68 | 0.24 | 0.992 | Ag 77% |
| 41 | 1.87 to 1.98 | 1.66 | 0.21 | 0.992 | Ag 78% |
| 42 | 1.91 to 2.03 | 1.56 | 0.27 | 0.992 | Ag 75% |
| 43 | 1.97 to 2.06 | 1.28 | 0.25 | 0.991 | Ag 73% |
| 44 | 2.01 to 2.09 | 1.24 | 0.25 | 0.991 | Ag 74% |
| 45 | 2.04 to 2.14 | 1.19 | 0.26 | 0.991 | Ag 77% |
| 46 | 2.09 to 2.16 | 1.12 | 0.31 | 0.990 | Ag 76% |
| 47 | 2.13 to 2.19 | 1.21 | 0.25 | 0.990 | Ag 75% |
| 48 | 2.16 to 2.22 | 1.21 | 0.22 | 0.990 | Ag 75% |
| 49 | 2.20 to 2.26 | 1.39 | 0.21 | 0.989 | Ag 74% |
| 50 | 2.22 to 2.30 | 1.38 | 0.19 | 0.989 | Ag 73% |
| 51 | 2.28 to 2.36 | 1.35 | 0.30 | 0.989 | Ag 70% |
| 52 | 2.33 to 2.41 | 1.16 | 0.26 | 0.988 | Ag 64% |
| 53 | 2.35 to 2.44 | 1.20 | 0.24 | 0.988 | Ag 66% |
| 54 | 2.39 to 2.49 | 1.12 | 0.24 | 0.987 | Ag 65% |
| 55 | 2.45 to 2.52 | 1.04 | 0.31 | 0.987 | Ag 67% |
| 56 | 2.50 to 2.57 | 1.20 | 0.19 | 0.986 | Ag 62% |
| 57 | 2.56 to 2.63 | 1.14 | 0.22 | 0.986 | Ag 65% |
| 58 | 2.61 to 2.66 | 1.18 | 0.18 | 0.985 | Ag 64% |
| 59 | 2.65 to 2.71 | 1.13 | 0.13 | 0.985 | Ag 68% |
| 60 | 2.71 to 2.78 | 1.24 | 0.17 | 0.984 | Ag 64% |
| 61 | 2.77 to 2.83 | 1.09 | 0.24 | 0.983 | Ag 63% |
| 62 | 2.82 to 2.91 | 1.16 | 0.24 | 0.983 | Ag 53% |
| 63 | 2.86 to 2.96 | 1.27 | 0.22 | 0.982 | Ag 52% |
| 64 | 2.93 to 3.06 | 1.06 | 0.20 | 0.981 | Ag 40% |
| 65 | 3.02 to 3.11 | 1.15 | 0.16 | 0.980 | Ag 38% |
| 66 | 3.06 to 3.20 | 1.16 | 0.18 | 0.979 | Ag 35% |
| 67 | 3.15 to 3.28 | 0.89 | 0.29 | 0.978 | Ag 39% |
| 68 | 3.21 to 3.39 | 1.03 | 0.26 | 0.977 | Ag 38% |
| 69 | 3.28 to 3.49 | 1.10 | 0.17 | 0.976 | Ag 34% |
| 70 | 3.36 to 3.53 | 1.09 | 0.17 | 0.975 | Se 41% |
| 71 | 3.40 to 3.59 | 1.06 | 0.15 | 0.974 | Se 38% |
| 72 | 3.52 to 3.69 | 1.04 | 0.19 | 0.973 | Se 40% |
| 73 | 3.61 to 3.77 | 1.04 | 0.20 | 0.972 | Se 45% |
| 74 | 3.68 to 3.81 | 1.03 | 0.18 | 0.971 | Se 45% |
| 75 | 3.76 to 3.92 | 1.09 | 0.21 | 0.969 | Se 47% |
| 76 | 3.83 to 3.97 | 1.03 | 0.15 | 0.968 | Se 48% |
| 77 | 3.91 to 4.03 | 0.96 | 0.22 | 0.967 | Se 48% |
| 78 | 3.98 to 4.08 | 1.11 | 0.16 | 0.966 | Se 48% |
| 79 | 4.05 to 4.17 | 1.11 | 0.17 | 0.965 | Se 47% |
| 80 | 4.10 to 4.22 | 1.07 | 0.21 | 0.964 | Se 42% |
| 81 | 4.15 to 4.30 | 1.17 | 0.17 | 0.963 | Se 47% |
| 82 | 4.21 to 4.37 | 1.31 | 0.20 | 0.962 | Se 47% |
| 83 | 4.30 to 4.46 | 1.18 | 0.17 | 0.960 | Se 43% |
| 84 | 4.38 to 4.51 | 1.18 | 0.20 | 0.959 | Se 43% |
| 85 | 4.42 to 4.57 | 0.99 | 0.15 | 0.958 | Se 45% |
| 86 | 4.50 to 4.65 | 0.98 | 0.16 | 0.957 | Se 46% |
| 87 | 4.55 to 4.67 | 0.94 | 0.17 | 0.956 | Se 47% |
| 88 | 4.61 to 4.72 | 0.85 | 0.15 | 0.955 | Se 49% |
| 89 | 4.68 to 4.77 | 0.92 | 0.23 | 0.954 | Se 49% |
| 90 | 4.73 to 4.84 | 0.86 | 0.11 | 0.953 | Se 52% |
| 91 | 4.78 to 4.90 | 0.81 | 0.17 | 0.951 | Se 58% |
| 92 | 4.86 to 5.00 | 0.83 | 0.08 | 0.950 | Se 57% |
| 93 | 4.97 to 5.05 | 0.89 | 0.11 | 0.948 | Se 50% |
| 94 | 5.02 to 5.16 | 0.93 | 0.20 | 0.946 | Se 45% |
| 95 | 5.09 to 5.23 | 1.04 | 0.23 | 0.945 | Se 42% |
| 96 | 5.17 to 5.28 | 0.86 | 0.17 | 0.944 | Se 49% |
| 97 | 5.25 to 5.36 | 0.69 | 0.05 | 0.942 | Se 55% |
| 98 | 5.35 to 5.42 | 1.01 | 0.09 | 0.940 | Se 53% |
| 99 | 5.43 to 5.52 | 0.75 | 0.08 | 0.939 | Se 49% |
| 100 | 5.50 to 5.62 | 0.77 | 0.06 | 0.936 | S 42% |
| 101 | 5.65 to 5.74 | 0.68 | 0.07 | 0.933 | Se 41% |
| 102 | 5.73 to 5.82 | 0.67 | 0.11 | 0.932 | S 52% |
| 103 | 5.80 to 5.91 | 0.48 | 0.07 | 0.930 | S 43% |
| 104 | 5.84 to 5.93 | 0.43 | 0.03 | 0.929 | S 46% |
| 105 | 5.96 to 6.03 | 0.56 | 0.05 | 0.927 | S 42% |
| 106 | 6.06 to 6.15 | 0.54 | 0.05 | 0.924 | S 43% |
| 107 | 6.12 to 6.22 | 0.61 | 0.09 | 0.923 | S 45% |
| 108 | 6.22 to 6.30 | 0.64 | 0.07 | 0.921 | S 51% |
| 109 | 6.27 to 6.35 | 0.67 | 0.05 | 0.919 | S 52% |
| 110 | 6.34 to 6.39 | 0.64 | 0.06 | 0.918 | S 59% |
| 111 | 6.44 to 6.60 | 0.61 | 0.06 | 0.914 | S 51% |
| 112 | 6.50 to 6.69 | 0.61 | 0.08 | 0.912 | S 56% |
| 113 | 6.52 to 6.75 | 0.64 | 0.08 | 0.911 | S 54% |
| 114 | 6.69 to 6.84 | 0.72 | 0.08 | 0.908 | S 51% |
| 115 | 6.85 to 6.94 | 0.66 | 0.14 | 0.904 | S 45% |
| 116 | 6.92 to 6.99 | 0.48 | 0.08 | 0.903 | S 54% |
| 117 | 6.98 to 7.05 | 0.49 | 0.05 | 0.901 | S 54% |
| 118 | 7.08 to 7.18 | 0.61 | 0.02 | 0.899 | S 46% |
| 119 | 7.17 to 7.34 | 0.55 | 0.05 | 0.895 | S 55% |
| 120 | 7.41 to 7.62 | 0.57 | 0.02 | 0.888 | S 55% |
| 121 | 7.65 to 7.78 | 0.57 | 0.03 | 0.882 | S 66% |
| 122 | 7.73 to 7.89 | 0.53 | 0.07 | 0.879 | S 67% |
| 123 | 7.87 to 7.93 | 0.40 | 0.07 | 0.877 | S 74% |
| 124 | 7.97 to 8.01 | 0.54 | 0.03 | 0.874 | S 76% |
| 125 | 8.12 to 8.17 | 0.62 | 0.05 | 0.870 | S 75% |
| 126 | 8.17 to 8.22 | 0.63 | 0.10 | 0.868 | S 77% |
| 127 | 8.23 to 8.34 | 0.57 | 0.05 | 0.866 | S 75% |
| 128 | 8.38 to 8.51 | 0.51 | 0.03 | 0.861 | S 81% |
| 129 | 8.60 to 8.78 | 0.38 | 0.05 | 0.854 | S 75% |
| 130 | 8.69 to 8.81 | 0.39 | 0.03 | 0.851 | S 75% |
| 131 | 9.27 to 9.63 | 0.25 | 0.05 | 0.831 | S 80% |
| 132 | 9.36 to 9.72 | 0.22 | 0.03 | 0.828 | S 77% |
| 133 | 9.96 to 10.02 | 0.57 | 0.03 | 0.812 | Al 65% |
| 134 | 10.13 to 10.38 | 0.36 | 0.03 | 0.803 | S 73% |
| 135 | 10.21 to 10.46 | 0.28 | 0.13 | 0.799 | S 65% |
| 136 | 10.48 to 10.60 | 0.56 | 0.27 | 0.794 | Al 50% |
| 137 | 10.58 to 10.87 | 0.35 | 0.19 | 0.787 | S 55% |
| 138 | 10.65 to 10.91 | 0.29 | 0.07 | 0.785 | S 65% |
| 139 | 11.01 to 11.04 | 0.10 | 0.01 | 0.777 | S 72% |
| 140 | 11.24 to 11.29 | 0.50 | 0.08 | 0.768 | S 43% |
| 141 | 11.29 to 11.34 | 0.31 | 0.08 | 0.766 | Al 44% |
| 142 | 11.37 to 11.45 | 0.02 | 0.07 | 0.763 | B 54% |
| 143 | 11.43 to 11.51 | 0.09 | 0.04 | 0.761 | S 56% |
| 144 | 11.48 to 11.54 | 0.23 | 0.05 | 0.759 | S 49% |
| 145 | 11.62 to 11.71 | 0.16 | 0.25 | 0.754 | S 53% |
| 146 | 11.71 to 11.77 | −0.01 | 0.26 | 0.751 | B 57% |
| 147 | 12.16 to 12.18 | −0.22 | 0.02 | 0.736 | B 55% |
| 148 | 12.26 to 12.30 | 0.19 | 0.20 | 0.732 | S 40% |
| 149 | 12.30 to 12.31 | 0.04 | 0.20 | 0.731 | B 40% |
| 150 | 12.62 to 12.71 | 0.03 | 0.06 | 0.718 | B 58% |
| 151 | 12.67 to 12.72 | 0.06 | 0.04 | 0.717 | B 59% |
| 152 | 12.75 to 12.91 | 0.68 | 0.03 | 0.712 | S 42% |
| 153 | 13.89 to 14.01 | 0.23 | 0.01 | 0.671 | S 84% |
| 154 | 14.11 to 14.19 | 0.43 | 0.01 | 0.664 | S 81% |
| 155 | 14.57 to 14.59 | 0.24 | 0.01 | 0.648 | S 88% |
| 156 | 14.77 to 14.79 | 0.39 | 0.01 | 0.640 | S 88% |
| 157 | 17.70 to 17.77 | 0.59 | 0.01 | 0.533 | B 88% |
| 158 | 18.19 to 18.26 | 0.48 | 0.00 | 0.515 | B 88% |
| 159 | 18.58 to 18.61 | 0.27 | 0.00 | 0.502 | B 84% |
| 160 | 18.88 to 18.97 | 0.57 | 0.00 | 0.491 | B 86% |
| 161 | 19.59 to 19.65 | 0.58 | 0.01 | 0.466 | B 84% |
| 162 | 19.67 to 19.77 | 0.64 | 0.00 | 0.464 | B 88% |
| 163 | 19.84 to 19.89 | 0.62 | 0.01 | 0.458 | B 83% |
| 164 | 20.05 to 20.21 | 0.34 | 0.01 | 0.449 | B 83% |
| 165 | 21.35 to 21.49 | 0.26 | 0.01 | 0.408 | B 84% |
| 166 | 21.62 to 21.69 | 0.54 | 0.01 | 0.401 | B 84% |
| 167 | 22.12 to 22.24 | 0.17 | 0.01 | 0.384 | B 85% |
| 168 | 22.21 to 22.31 | 0.17 | 0.01 | 0.382 | B 85% |
| 169 | 22.93 to 22.95 | 0.59 | 0.01 | 0.361 | B 85% |
| 170 | 23.36 to 23.50 | 0.29 | 0.00 | 0.348 | B 84% |
| 171 | 25.23 to 25.34 | 0.33 | 0.00 | 0.297 | B 83% |
| 172 | 25.72 to 25.84 | 0.32 | 0.01 | 0.285 | B 83% |
| 173 | 25.85 to 25.95 | 0.20 | 0.02 | 0.281 | B 84% |
| 174 | 26.09 to 26.19 | 0.37 | 0.02 | 0.275 | B 84% |
| 175 | 26.23 to 26.36 | 0.33 | 0.01 | 0.272 | B 84% |
| 176 | 26.38 to 26.56 | 0.37 | 0.02 | 0.268 | B 84% |
| 177 | 27.99 to 28.07 | 0.20 | 0.00 | 0.232 | B 85% |
| 178 | 28.29 to 28.38 | 0.29 | 0.00 | 0.226 | B 85% |
| 179 | 28.43 to 28.52 | 0.34 | 0.00 | 0.223 | B 85% |
| 180 | 28.84 to 28.94 | 0.32 | 0.00 | 0.214 | B 85% |

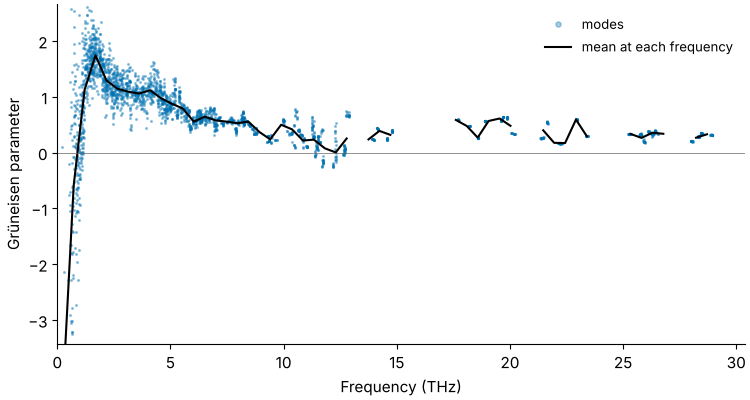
The volume Grüneisen parameters of 2,500 modes of ordering F2-1 picked at random from the mesh, of which 20 lie outside the plot. A positive one softens as the crystal swells. Modes with a negative one hold 7.5% of the heat capacity at 300 K.

#### Expansion to first order

Warming at a fixed cell builds up a thermal pressure, positive in compression, whose slope with temperature is Σ c·γᵢ/V over the modes, where c is a mode's heat capacity. Letting the cell yield turns that into α = S·Σ c·γ/V. At 300 K, Cv = 2.5558 k per atom and V = 19.511 Å³ per atom, so Cv/V = 1.8086 MPa/K.

| Direction | γ, weighted by heat capacity | Thermal pressure's slope (MPa/K) | α (10⁻⁶/K) |
| --- | --- | --- | --- |
| xx | 0.563 | 1.018 | 1.16 |
| yy | 0.807 | 1.460 | 11.37 |
| zz | 0.894 | 1.616 | 24.94 |
| yz | 0.011 | 0.020 | 10.42 |
| xz | −0.030 | −0.054 | 2.01 |
| xy | −0.014 | −0.025 | 7.87 |

The first three add up to a volume coefficient of 37.5×10⁻⁶/K, and the shears are engineering strains. The tensor's principal values are −0.2, 10.8, 26.9×10⁻⁶/K. Zero-point motion alone swells the static cell by 0.45% in volume. The heat capacity at constant pressure adds T·V·α·C·α, which is 0.0246 k per atom at 300 K.

| T (K) | γ = αBV/Cv | α along a (10⁻⁶/K) | along b | along c | α volume | Volume over the static one (%) | Cp (J/(K mol of atoms)) |
| --- | --- | --- | --- | --- | --- | --- | --- |
| 30 | 0.911 | −4.25 | −1.57 | 12.13 | 11.29 | 0.460 | 5.489 |
| 40 | 0.971 | −3.69 | −0.04 | 14.04 | 16.00 | 0.473 | 7.292 |
| 50 | 0.985 | −3.17 | 1.34 | 15.36 | 19.66 | 0.491 | 8.837 |
| 75 | 0.963 | −2.09 | 4.05 | 17.16 | 25.82 | 0.549 | 11.890 |
| 100 | 0.926 | −1.34 | 5.83 | 18.03 | 29.47 | 0.618 | 14.129 |
| 125 | 0.892 | −0.79 | 6.99 | 18.55 | 31.80 | 0.695 | 15.824 |
| 150 | 0.865 | −0.37 | 7.77 | 18.89 | 33.39 | 0.777 | 17.148 |
| 200 | 0.826 | 0.28 | 8.71 | 19.35 | 35.41 | 0.949 | 19.091 |
| 250 | 0.799 | 0.78 | 9.21 | 19.66 | 36.64 | 1.130 | 20.454 |
| 300 | 0.780 | 1.16 | 9.51 | 19.89 | 37.47 | 1.315 | 21.455 |
| 350 | 0.766 | 1.45 | 9.70 | 20.06 | 38.05 | 1.504 | 22.208 |
| 400 | 0.756 | 1.68 | 9.83 | 20.20 | 38.48 | 1.695 | 22.788 |
| 450 | 0.749 | 1.85 | 9.91 | 20.31 | 38.80 | 1.888 | 23.242 |
| 500 | 0.743 | 1.99 | 9.97 | 20.39 | 39.05 | 2.083 | 23.604 |
| 600 | 0.735 | 2.19 | 10.06 | 20.52 | 39.39 | 2.475 | 24.141 |
| 700 | 0.730 | 2.32 | 10.11 | 20.60 | 39.61 | 2.870 | 24.520 |
| 800 | 0.727 | 2.41 | 10.14 | 20.66 | 39.76 | 3.267 | 24.804 |
| 900 | 0.724 | 2.47 | 10.16 | 20.71 | 39.86 | 3.665 | 25.029 |
| 1000 | 0.722 | 2.52 | 10.17 | 20.74 | 39.94 | 4.065 | 25.215 |

Under 30 K the mesh is too coarse for the few modes that count.

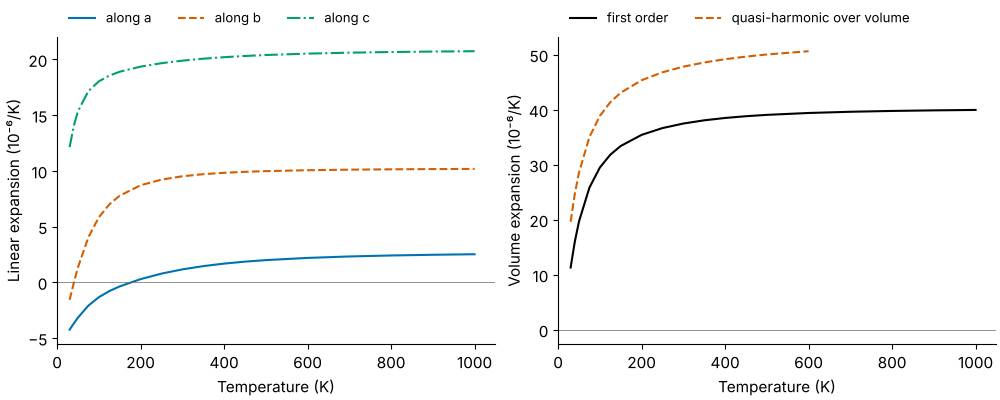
The coefficients of thermal expansion of ordering F2-1, along the conventional cell's axes to first order (left) and of its volume (right). The quasi-harmonic curve ends where its least free energy leaves the volumes in the fit, or at 1,000 K.

#### The quasi-harmonic approximation over volume

At each of these volumes the cell's shape and the atoms were relaxed in the static potential, and the phonons were calculated again. Energies are in meV per atom, the static one being measured from the static minimum.

| Change (%) | Volume (Å³/atom) | Static energy | Static pressure (GPa) | Lowest mode (THz) | Mean (THz) | Phonons' free energy at 0 K | 300 K | 600 K | 900 K | In the fit |
| --- | --- | --- | --- | --- | --- | --- | --- | --- | --- | --- |
| −3.5 | 18.828 | 3.08 | 1.532 | 0.17 | 7.552 | 46.85 | −12.48 | −144.75 | −315.11 | yes |
| −2.0 | 19.121 | 0.96 | 0.809 | 0.16 | 7.489 | 46.46 | −13.80 | −147.27 | −318.86 | yes |
| −1.0 | 19.316 | 0.23 | 0.388 | 0.16 | 7.451 | 46.22 | −14.58 | −148.76 | −321.06 | yes |
| 0.0 | 19.511 | 0.00 | 0.000 | 0.16 | 7.416 | 46.01 | −15.21 | −149.94 | −322.82 | yes |
| 1.0 | 19.706 | 0.23 | −0.366 | 0.16 | 7.383 | 45.80 | −15.87 | −151.19 | −324.66 | yes |
| 2.0 | 19.901 | 0.88 | −0.709 | 0.14 | 7.349 | 45.59 | −16.67 | −152.71 | −326.92 | yes |
| 3.5 | 20.194 | 2.61 | −1.168 | 0.16 | 7.301 | 45.29 | −17.76 | −154.80 | −330.02 | yes |
| 5.0 | 20.487 | 4.61 | −1.358 | 0.14 | 7.293 | 45.24 | −17.37 | −153.98 | −328.79 | no |
| 7.0 | 20.877 | 8.54 | −1.858 | 0.15 | 7.235 | 44.88 | −18.60 | −156.32 | −332.26 | no |
| 9.5 | 21.365 | 15.04 | −2.390 | 0.15 | 7.164 | 44.44 | −20.23 | −159.44 | −336.89 | no |

Modes that are imaginary or under 0.1 THz are left out of the sums, and take their entropy with them. So the fit uses the longest run of volumes round the static one in which a real lowest mode keeps a third of its frequency, the share that is left out changes by under 0.05%, the cell relaxed, and the results lie on smooth curves.

The static energy is fitted by a third-order Birch–Murnaghan curve, which gives the calculated pressures within 0.02 GPa, and the phonons' free energy by a parabola, which misses it at 300 K by at most 0.103 meV per atom. Their sum F is least at the equilibrium volume. There B = V·∂²F/∂V², α = (∂s/∂V)/B with s the entropy, and Cp = Cv + T·V·B·α².

| T (K) | Volume (Å³/atom) | B (GPa) | α volume (10⁻⁶/K) | The same to first order | Cp (J/(K mol of atoms)) |
| --- | --- | --- | --- | --- | --- |
| 0 | 19.6021 | 37.7 | 0.0 | 0.0 | 0.000 |
| 50 | 19.6172 | 37.4 | 28.5 | 19.7 | 8.883 |
| 75 | 19.6329 | 37.2 | 35.0 | 25.8 | 11.942 |
| 100 | 19.6510 | 37.0 | 38.9 | 29.5 | 14.187 |
| 125 | 19.6708 | 36.9 | 41.3 | 31.8 | 15.888 |
| 150 | 19.6916 | 36.7 | 43.1 | 33.4 | 17.218 |
| 200 | 19.7353 | 36.4 | 45.3 | 35.4 | 19.176 |
| 250 | 19.7807 | 36.0 | 46.8 | 36.6 | 20.555 |
| 300 | 19.8275 | 35.7 | 47.8 | 37.5 | 21.572 |
| 350 | 19.8753 | 35.4 | 48.6 | 38.1 | 22.342 |
| 400 | 19.9241 | 35.0 | 49.2 | 38.5 | 22.937 |
| 450 | 19.9733 | 34.7 | 49.6 | 38.8 | 23.406 |
| 500 | 20.0231 | 34.4 | 50.0 | 39.0 | 23.782 |
| 600 | 20.1242 | 33.8 | 50.6 | 39.4 | 24.348 |

By 700 K the least free energy has left the volumes in the fit, and no value is given.

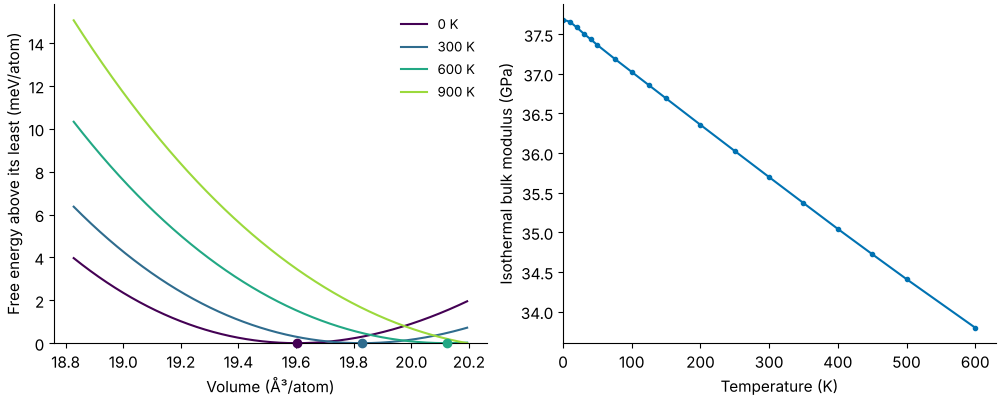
The fitted quasi-harmonic free energy of ordering F2-1 against volume, each curve measured from its own lowest value, with a dot on each minimum that lies inside the range (left). The bulk modulus is the curvature at the minimum (right).

#### Error bars

The first-order calculation was repeated with a supercell of 960 atoms, a mesh of 6×4×4 and strains of ±1.0%. Its lowest mode is 0.23 THz. At 300 K the two runs give the following.

| Run | α along a (10⁻⁶/K) | along b | along c | α volume | γ = αBV/Cv | Static B (GPa) | Cp (J/(K mol of atoms)) | Entropy (J/(K mol of atoms)) |
| --- | --- | --- | --- | --- | --- | --- | --- | --- |
| Main | 1.16 | 9.51 | 19.89 | 37.47 | 0.78 | 37.64 | 21.45 | 34.73 |
| Repeated | 8.64 | 9.83 | 18.59 | 46.95 | 0.98 | 37.57 | 21.55 | 34.73 |

The fit over volume was repeated without an outer volume.

| Fit | B (GPa) | α volume (10⁻⁶/K) |
| --- | --- | --- |
| All volumes | 35.70 | 47.81 |
| Without the smallest | 33.05 | 52.96 |
| Without the largest | 37.62 | 41.30 |

| Value | Source | Arithmetic | Change |
| --- | --- | --- | --- |
| Volume expansion, first order (10⁻⁶/K) | supercell, mesh and strain | 46.95 − 37.47 | 9.48 |
| Volume expansion, first order (10⁻⁶/K) | the two theories | 47.81 − 37.47 | 10.34 |
| Volume expansion, quasi-harmonic over volume (10⁻⁶/K) | the two theories | 37.47 − 47.81 | −10.34 |
| Volume expansion, quasi-harmonic over volume (10⁻⁶/K) | the fit's range | 41.30 − 47.81 | −6.51 |
| Grüneisen parameter, αBV/Cv | supercell, mesh and strain | 0.98 − 0.78 | 0.20 |
| Grüneisen parameter, αBV/Cv | the two theories | 10.34 × 0.0208, which is BV/Cv in 10⁶ K | 0.22 |
| Cp (J/(K mol of atoms)) | supercell, mesh and strain | 21.55 − 21.45 | 0.10 |
| Cp (J/(K mol of atoms)) | the expansion's bar | 2 × 14.03/37.88 × 0.20, which is Cp − Cv; 37.88 is the sum of the principal expansions without their signs | 0.15 |
| Vibrational entropy (J/(K mol of atoms)) | supercell, mesh and strain | 34.73 − 34.73 | 0.00 |
| Static bulk modulus (GPa) | supercell, mesh and strain | 37.57 − 37.64 | −0.07 |
| Bulk modulus, quasi-harmonic over volume (GPa) | the fit's range | 33.05 − 35.70 | −2.65 |

A value's bar is the root of the sum of the squares of its changes, and at least one in the last place that is printed.

### Ordering F2-37

The ordering (P1, 60 atoms) was taken from DFT and relaxed again in the learned potential, since phonons need a structure at rest in the forces that are used. Its volume went from 19.686 to 19.571 Å³ per atom, a change of −0.6%, and the furthest that an atom moved within the cell was 0.221 Å. The conventional cell is then a = 8.253, b = 12.209 and c = 12.725 Å, with α = 106.3°, β = 99.9° and γ = 100.7°.

The force constants come from moving each of the 60 atoms of the primitive cell by ±0.02 Å along three axes, in a supercell of 2040 atoms whose shortest repeat is 36.7 Å. On a mesh of 8×6×6 wave vectors, which avoids Γ, the frequencies reach 28.88 THz and average 7.40 THz. The lowest is 0.16 THz, so none is imaginary.

The mesh's modes are spread as follows, per atom of the crystal. Each mode is divided among the elements by their shares of its kinetic energy.

| Frequency (THz) | All | S | Se | Al | Ag | B |
| --- | --- | --- | --- | --- | --- | --- |
| 0.00 to 0.96 | 0.1955 | 0.0084 | 0.0215 | 0.0007 | 0.1638 | 0.0012 |
| 0.96 to 1.93 | 0.4757 | 0.0266 | 0.0630 | 0.0021 | 0.3809 | 0.0031 |
| 1.93 to 2.89 | 0.3582 | 0.0304 | 0.0688 | 0.0062 | 0.2492 | 0.0037 |
| 2.89 to 3.85 | 0.2150 | 0.0598 | 0.0724 | 0.0044 | 0.0697 | 0.0087 |
| 3.85 to 4.81 | 0.2434 | 0.0636 | 0.1132 | 0.0031 | 0.0553 | 0.0082 |
| 4.81 to 5.78 | 0.1898 | 0.0506 | 0.0926 | 0.0034 | 0.0379 | 0.0052 |
| 5.78 to 6.74 | 0.2219 | 0.1025 | 0.0836 | 0.0009 | 0.0251 | 0.0098 |
| 6.74 to 7.70 | 0.1338 | 0.0690 | 0.0423 | 0.0028 | 0.0125 | 0.0071 |
| 7.70 to 8.66 | 0.1042 | 0.0756 | 0.0137 | 0.0031 | 0.0038 | 0.0079 |
| 8.66 to 9.63 | 0.0583 | 0.0469 | 0.0022 | 0.0029 | 0.0008 | 0.0055 |
| 9.63 to 10.59 | 0.0922 | 0.0476 | 0.0119 | 0.0265 | 0.0005 | 0.0058 |
| 10.59 to 11.55 | 0.0869 | 0.0480 | 0.0075 | 0.0223 | 0.0002 | 0.0089 |
| 11.55 to 12.51 | 0.1083 | 0.0342 | 0.0025 | 0.0126 | 0.0001 | 0.0590 |
| 12.51 to 13.48 | 0.0333 | 0.0135 | 0.0012 | 0.0077 | 0.0000 | 0.0109 |
| 13.48 to 14.44 | 0.0500 | 0.0392 | 0.0001 | 0.0010 | 0.0000 | 0.0096 |
| 14.44 to 15.40 | 0.0333 | 0.0281 | 0.0001 | 0.0003 | 0.0000 | 0.0048 |
| 16.36 to 17.33 | 0.0159 | 0.0004 | 0.0006 | 0.0000 | 0.0000 | 0.0148 |
| 17.33 to 18.29 | 0.0175 | 0.0016 | 0.0004 | 0.0000 | 0.0000 | 0.0155 |
| 18.29 to 19.25 | 0.0333 | 0.0044 | 0.0005 | 0.0000 | 0.0000 | 0.0283 |
| 19.25 to 20.21 | 0.0667 | 0.0083 | 0.0011 | 0.0000 | 0.0000 | 0.0572 |
| 20.21 to 21.18 | 0.0167 | 0.0023 | 0.0002 | 0.0000 | 0.0000 | 0.0142 |
| 21.18 to 22.14 | 0.0333 | 0.0053 | 0.0001 | 0.0000 | 0.0000 | 0.0279 |
| 22.14 to 23.10 | 0.0167 | 0.0025 | 0.0000 | 0.0000 | 0.0000 | 0.0141 |
| 23.10 to 24.07 | 0.0333 | 0.0052 | 0.0003 | 0.0000 | 0.0000 | 0.0279 |
| 25.03 to 25.99 | 0.0343 | 0.0055 | 0.0000 | 0.0000 | 0.0000 | 0.0287 |
| 25.99 to 26.95 | 0.0657 | 0.0106 | 0.0000 | 0.0000 | 0.0000 | 0.0551 |
| 27.92 to 28.88 | 0.0667 | 0.0098 | 0.0000 | 0.0000 | 0.0000 | 0.0569 |

#### Heat capacity and entropy

With x = hν/kT, a mode adds k·x²eˣ/(eˣ − 1)² to the heat capacity, k[x/(eˣ − 1) − ln(1 − e⁻ˣ)] to the entropy, and hν/2 + kT ln(1 − e⁻ˣ) to the free energy. These are averaged over the mesh, and given per atom. The mean square frequency is 106.66 THz², which corresponds to a Debye temperature of (h/k)·√(5⟨ν²⟩/3) = 640 K.

| T (K) | Free energy (meV) | Energy (meV) | Entropy (k) | Cv (k) | Cv (J/(g K)) |
| --- | --- | --- | --- | --- | --- |
| 0 | 45.93 | 45.93 | 0.0000 | 0.0000 | 0.0000 |
| 30 | 45.55 | 46.64 | 0.4192 | 0.6588 | 0.0869 |
| 40 | 45.10 | 47.30 | 0.6392 | 0.8749 | 0.1155 |
| 50 | 44.45 | 48.14 | 0.8548 | 1.0604 | 0.1399 |
| 75 | 42.06 | 50.84 | 1.3583 | 1.4278 | 0.1884 |
| 100 | 38.64 | 54.22 | 1.8077 | 1.6960 | 0.2238 |
| 125 | 34.30 | 58.10 | 2.2089 | 1.8979 | 0.2505 |
| 150 | 29.15 | 62.36 | 2.5693 | 2.0547 | 0.2712 |
| 200 | 16.69 | 71.74 | 3.1939 | 2.2832 | 0.3013 |
| 250 | 1.77 | 81.94 | 3.7214 | 2.4419 | 0.3223 |
| 300 | −15.27 | 92.72 | 4.1773 | 2.5571 | 0.3375 |
| 350 | −34.15 | 103.93 | 4.5782 | 2.6426 | 0.3488 |
| 400 | −54.66 | 115.46 | 4.9355 | 2.7073 | 0.3573 |
| 450 | −76.63 | 127.24 | 5.2574 | 2.7569 | 0.3638 |
| 500 | −99.92 | 139.20 | 5.5499 | 2.7955 | 0.3689 |
| 600 | −150.03 | 163.55 | 6.0649 | 2.8504 | 0.3762 |
| 700 | −204.24 | 188.28 | 6.5071 | 2.8864 | 0.3809 |
| 800 | −262.02 | 213.26 | 6.8943 | 2.9111 | 0.3842 |
| 900 | −322.94 | 238.43 | 7.2382 | 2.9287 | 0.3865 |
| 1000 | −386.67 | 263.72 | 7.5475 | 2.9416 | 0.3882 |

#### Stiffness

The cell was strained by ±0.6% in each of the six Voigt directions, with shears as engineering strains, and its atoms were relaxed each time. x, y and z are the Cartesian axes in which the conventional cell's unit vectors are a = (1.000, 0.006, −0.007), b = (−0.192, 0.981, 0.024), c = (−0.163, −0.342, 0.926). Stresses are in GPa, and positive in tension.

| Strain | xx | yy | zz | yz | xz | xy | Energy (meV/atom) | Largest shift (Å) |
| --- | --- | --- | --- | --- | --- | --- | --- | --- |
| +xx | 0.496 | 0.173 | 0.156 | −0.022 | −0.026 | −0.036 | 0.183 | 0.047 |
| −xx | −0.516 | −0.180 | −0.163 | 0.022 | 0.025 | 0.037 | 0.190 | 0.050 |
| +yy | 0.170 | 0.365 | 0.176 | −0.022 | 0.008 | −0.009 | 0.137 | 0.037 |
| −yy | −0.182 | −0.384 | −0.187 | 0.024 | −0.008 | 0.011 | 0.142 | 0.044 |
| +zz | 0.159 | 0.181 | 0.311 | −0.019 | −0.019 | −0.022 | 0.113 | 0.049 |
| −zz | −0.162 | −0.186 | −0.317 | 0.017 | 0.019 | 0.019 | 0.118 | 0.053 |
| +yz | −0.022 | −0.024 | −0.018 | 0.082 | 0.003 | −0.004 | 0.032 | 0.018 |
| −yz | 0.022 | 0.022 | 0.017 | −0.082 | −0.003 | 0.005 | 0.030 | 0.018 |
| +xz | −0.025 | 0.009 | −0.018 | 0.004 | 0.107 | −0.012 | 0.039 | 0.025 |
| −xz | 0.025 | −0.009 | 0.019 | −0.002 | −0.106 | 0.012 | 0.041 | 0.027 |
| +xy | −0.035 | −0.010 | −0.019 | −0.004 | −0.011 | 0.070 | 0.028 | 0.044 |
| −xy | 0.038 | 0.012 | 0.022 | 0.005 | 0.012 | −0.070 | 0.027 | 0.037 |

Each column of the stiffness is the difference between two such stresses over 0.012. So C₁₁ = (0.496 − (−0.516))/0.012 = 84.4 GPa. Making the matrix symmetric and giving it the relaxed structure's symmetry changes no entry by more than 0.2 GPa.

| C (GPa) | xx | yy | zz | yz | xz | xy |
| --- | --- | --- | --- | --- | --- | --- |
| xx | 84.4 | 29.4 | 26.7 | −3.7 | −4.2 | −6.0 |
| yy | 29.4 | 62.5 | 30.5 | −3.8 | 1.4 | −1.8 |
| zz | 26.7 | 30.5 | 52.3 | −2.9 | −3.1 | −3.4 |
| yz | −3.7 | −3.8 | −2.9 | 13.7 | 0.5 | −0.8 |
| xz | −4.2 | 1.4 | −3.1 | 0.5 | 17.8 | −2.0 |
| xy | −6.0 | −1.8 | −3.4 | −0.8 | −2.0 | 11.7 |

Its least eigenvalue is 9.9 GPa, so it resists every strain. Its inverse is the compliance S, and one over the sum of S's upper left nine entries is the static bulk modulus under even pressure, 37.7 GPa.

#### Grüneisen parameters

The force constants were calculated again in each of the twelve strained cells. A mode with eigenvector e and angular frequency ω then has γᵢ = −⟨e|∂D/∂εᵢ|e⟩/(2ω²) = −∂ln ω/∂εᵢ, where D is the dynamical matrix, and its volume parameter is the mean of γ along x, y and z. The optical modes at Γ are these. Modes within 0.005 THz share their mean. No separate long-range electric term is added to the phonons, so the splitting of longitudinal from transverse optical modes is missing at Γ and rough near it.

| Mode | THz | Mostly | γ xx | γ yy | γ zz | γ volume |
| --- | --- | --- | --- | --- | --- | --- |
| 4 | 0.52 | Ag 81% | 1.66 | 2.51 | −13.63 | −3.15 |
| 5 | 0.57 | Ag 86% | 9.64 | −0.13 | 4.52 | 4.68 |
| 6 | 0.63 | Ag 94% | 3.66 | 0.57 | 1.32 | 1.85 |
| 7 | 0.75 | Ag 89% | 0.16 | 3.54 | 0.24 | 1.31 |
| 8 | 0.78 | Ag 85% | −2.64 | −2.62 | −3.21 | −2.83 |
| 9 | 0.79 | Ag 85% | −0.71 | 1.95 | −3.21 | −0.66 |
| 10 | 0.83 | Ag 87% | −0.20 | 2.09 | 0.18 | 0.69 |
| 11 | 0.88 | Ag 88% | −2.86 | −0.28 | 1.24 | −0.63 |
| 12 | 0.90 | Ag 79% | 0.10 | −1.15 | 0.44 | −0.21 |
| 13 | 0.96 | Ag 84% | −1.98 | 2.67 | 0.16 | 0.28 |
| 14 | 0.97 | Ag 78% | −1.55 | −0.47 | −1.29 | −1.10 |
| 15 | 1.00 | Ag 87% | 0.70 | 2.46 | 2.13 | 1.76 |
| 16 | 1.04 | Ag 82% | −0.60 | −0.61 | 0.08 | −0.38 |
| 17 | 1.09 | Ag 89% | 0.86 | 4.00 | 0.32 | 1.73 |
| 18 | 1.15 | Ag 81% | 1.26 | 3.10 | 1.39 | 1.92 |
| 19 | 1.16 | Ag 84% | 2.25 | 2.74 | 1.75 | 2.25 |
| 20 | 1.18 | Ag 78% | 0.37 | 1.43 | 0.04 | 0.61 |
| 21 | 1.20 | Ag 86% | 1.42 | 1.87 | 0.60 | 1.30 |
| 22 | 1.27 | Ag 79% | −0.55 | 2.02 | 1.70 | 1.06 |
| 23 | 1.28 | Ag 78% | 0.93 | 2.17 | 2.11 | 1.74 |
| 24 | 1.31 | Ag 84% | 0.18 | 2.08 | 0.71 | 0.99 |
| 25 | 1.36 | Ag 79% | 1.89 | 2.38 | 1.89 | 2.05 |
| 26 | 1.38 | Ag 81% | 1.53 | 2.09 | 0.89 | 1.50 |
| 27 | 1.39 | Ag 86% | 1.37 | 1.95 | 1.05 | 1.46 |
| 28 | 1.45 | Ag 78% | 1.22 | 0.42 | 1.15 | 0.93 |
| 29 | 1.52 | Ag 80% | 0.53 | 1.19 | −0.01 | 0.57 |
| 30 | 1.53 | Ag 78% | 2.21 | 1.85 | 1.97 | 2.01 |
| 31 | 1.54 | Ag 75% | 2.44 | 3.63 | 1.79 | 2.62 |
| 32 | 1.56 | Ag 82% | 1.27 | 3.07 | 1.50 | 1.94 |
| 33 | 1.61 | Ag 78% | 0.54 | 0.76 | 0.99 | 0.77 |
| 34 | 1.64 | Ag 77% | 1.40 | 2.25 | 0.64 | 1.43 |
| 35 | 1.69 | Ag 80% | 1.28 | 1.86 | 1.23 | 1.46 |
| 36 | 1.69 | Ag 80% | 1.28 | 1.86 | 1.23 | 1.46 |
| 37 | 1.72 | Ag 81% | 0.15 | 1.63 | 0.20 | 0.66 |
| 38 | 1.74 | Ag 80% | 2.71 | 1.38 | 1.95 | 2.01 |
| 39 | 1.81 | Ag 82% | 2.07 | 3.55 | 1.66 | 2.43 |
| 40 | 1.86 | Ag 85% | 1.21 | 1.20 | 1.61 | 1.34 |
| 41 | 1.89 | Ag 67% | 1.78 | 1.84 | 1.33 | 1.65 |
| 42 | 1.96 | Ag 71% | 0.94 | 0.91 | 0.47 | 0.78 |
| 43 | 1.98 | Ag 86% | 1.61 | 2.18 | 1.72 | 1.83 |
| 44 | 2.02 | Ag 77% | 0.67 | 1.06 | 1.55 | 1.10 |
| 45 | 2.03 | Ag 75% | 0.67 | 1.06 | 1.55 | 1.10 |
| 46 | 2.08 | Ag 72% | 1.73 | 2.44 | 1.25 | 1.81 |
| 47 | 2.14 | Ag 79% | 0.64 | 1.53 | 1.28 | 1.15 |
| 48 | 2.19 | Ag 70% | 1.40 | 1.80 | 1.64 | 1.61 |
| 49 | 2.24 | Ag 72% | 1.01 | 1.94 | 1.68 | 1.54 |
| 50 | 2.26 | Ag 82% | 2.13 | 1.33 | 2.05 | 1.84 |
| 51 | 2.33 | Ag 74% | 0.88 | 1.56 | 0.76 | 1.07 |
| 52 | 2.37 | Ag 73% | 0.61 | 1.35 | 1.29 | 1.08 |
| 53 | 2.41 | Ag 63% | 1.09 | 1.31 | 1.85 | 1.42 |
| 54 | 2.42 | Ag 66% | 1.39 | 0.89 | 1.35 | 1.21 |
| 55 | 2.48 | Ag 62% | 1.12 | 1.34 | 0.98 | 1.15 |
| 56 | 2.54 | Ag 70% | 1.66 | 1.58 | 0.98 | 1.40 |
| 57 | 2.59 | Ag 74% | 0.91 | 1.91 | 1.55 | 1.45 |
| 58 | 2.63 | Ag 53% | 1.48 | 1.41 | 1.28 | 1.39 |
| 59 | 2.69 | Ag 77% | 0.60 | 1.49 | 1.39 | 1.16 |
| 60 | 2.74 | Ag 70% | 0.69 | 1.62 | 0.70 | 1.00 |
| 61 | 2.82 | Ag 40% | 0.44 | 0.91 | 0.96 | 0.77 |
| 62 | 2.86 | Ag 61% | 0.75 | 1.42 | 1.09 | 1.09 |
| 63 | 2.96 | Ag 59% | 0.44 | 1.29 | 0.81 | 0.85 |
| 64 | 3.02 | Ag 38% | 1.88 | 1.41 | 1.38 | 1.56 |
| 65 | 3.05 | S 36% | 1.20 | 1.19 | 1.08 | 1.15 |
| 66 | 3.16 | Ag 43% | 0.82 | 1.76 | 1.25 | 1.28 |
| 67 | 3.20 | S 52% | 1.68 | 1.81 | 1.31 | 1.60 |
| 68 | 3.28 | Se 35% | 0.93 | 2.01 | 0.91 | 1.28 |
| 69 | 3.32 | Se 37% | 0.68 | 1.12 | 0.74 | 0.85 |
| 70 | 3.38 | Se 42% | 0.31 | 0.50 | 0.72 | 0.51 |
| 71 | 3.56 | Se 45% | 0.61 | 1.58 | 0.84 | 1.01 |
| 72 | 3.60 | Se 37% | 0.42 | 0.03 | 0.28 | 0.24 |
| 73 | 3.67 | Se 45% | 1.62 | 1.47 | 1.09 | 1.39 |
| 74 | 3.80 | Se 40% | 0.71 | 0.46 | 0.69 | 0.62 |
| 75 | 3.83 | Se 57% | 1.07 | 0.89 | 0.36 | 0.77 |
| 76 | 3.87 | Se 54% | 0.77 | 0.81 | 1.38 | 0.99 |
| 77 | 3.95 | Se 44% | 1.36 | 0.74 | 0.93 | 1.01 |
| 78 | 3.98 | Se 55% | 1.27 | 1.52 | 1.10 | 1.30 |
| 79 | 4.11 | S 39% | 1.15 | 0.88 | 1.02 | 1.02 |
| 80 | 4.15 | Se 36% | 0.83 | 0.68 | 0.84 | 0.78 |
| 81 | 4.20 | Se 48% | 0.66 | 1.67 | 0.83 | 1.05 |
| 82 | 4.32 | Se 43% | 1.58 | 1.21 | 1.63 | 1.48 |
| 83 | 4.36 | Se 43% | 0.97 | 0.88 | 1.38 | 1.08 |
| 84 | 4.45 | Se 52% | 1.12 | 1.41 | 1.19 | 1.24 |
| 85 | 4.49 | Se 57% | 0.94 | 1.23 | 1.30 | 1.16 |
| 86 | 4.51 | S 40% | 0.41 | 1.17 | 0.51 | 0.70 |
| 87 | 4.56 | Se 40% | 1.01 | 1.13 | 1.27 | 1.14 |
| 88 | 4.65 | Se 40% | 0.76 | 1.16 | 0.64 | 0.85 |
| 89 | 4.69 | Se 57% | 0.93 | 1.18 | 0.55 | 0.89 |
| 90 | 4.76 | Se 64% | 1.05 | 1.06 | 0.62 | 0.91 |
| 91 | 4.85 | Se 49% | 1.01 | 1.12 | 0.53 | 0.89 |
| 92 | 4.93 | Se 56% | 0.50 | 1.45 | 0.41 | 0.79 |
| 93 | 5.01 | Se 55% | 0.50 | 0.83 | 0.43 | 0.59 |
| 94 | 5.09 | S 49% | 1.12 | 1.22 | 1.38 | 1.24 |
| 95 | 5.13 | Se 68% | 0.90 | 1.04 | 0.74 | 0.89 |
| 96 | 5.26 | Se 62% | 1.17 | 1.33 | 0.39 | 0.96 |
| 97 | 5.36 | Se 38% | 0.73 | 1.19 | 0.57 | 0.83 |
| 98 | 5.45 | Se 37% | 0.68 | 0.91 | 0.69 | 0.76 |
| 99 | 5.60 | Se 48% | 0.76 | 1.10 | 0.54 | 0.80 |
| 100 | 5.70 | Se 54% | 0.66 | 0.57 | 0.30 | 0.51 |
| 101 | 5.78 | S 52% | 1.04 | 0.90 | 0.39 | 0.78 |
| 102 | 5.80 | S 46% | 0.52 | 0.46 | 0.17 | 0.38 |
| 103 | 5.93 | Se 55% | 0.41 | 0.61 | 0.32 | 0.44 |
| 104 | 5.98 | S 74% | 0.98 | 0.74 | 0.54 | 0.75 |
| 105 | 6.01 | Se 41% | 0.30 | 1.23 | −0.03 | 0.50 |
| 106 | 6.06 | S 66% | 0.86 | 1.12 | 0.88 | 0.95 |
| 107 | 6.13 | S 46% | 0.67 | 0.69 | 0.27 | 0.54 |
| 108 | 6.15 | S 42% | 0.44 | 0.76 | 0.35 | 0.52 |
| 109 | 6.30 | Se 42% | 0.70 | 1.24 | 0.31 | 0.75 |
| 110 | 6.44 | Se 46% | 0.78 | 0.99 | 0.60 | 0.79 |
| 111 | 6.47 | Se 53% | 0.63 | 0.73 | 0.47 | 0.61 |
| 112 | 6.59 | S 50% | 0.54 | 0.62 | 0.44 | 0.53 |
| 113 | 6.66 | Se 65% | 0.74 | 0.70 | 0.29 | 0.58 |
| 114 | 6.70 | S 49% | 0.52 | 0.94 | 0.84 | 0.77 |
| 115 | 6.77 | S 61% | 0.89 | 0.66 | 0.43 | 0.66 |
| 116 | 6.87 | S 62% | 1.06 | 1.22 | 0.61 | 0.96 |
| 117 | 6.92 | S 53% | 0.45 | 0.74 | 0.36 | 0.51 |
| 118 | 7.08 | S 43% | 0.77 | 1.15 | 0.62 | 0.84 |
| 119 | 7.20 | S 44% | 0.97 | 0.90 | 0.77 | 0.88 |
| 120 | 7.37 | S 64% | 1.32 | 0.75 | 0.67 | 0.91 |
| 121 | 7.61 | S 49% | 0.91 | 0.36 | 0.34 | 0.54 |
| 122 | 7.64 | S 58% | 0.60 | 0.78 | 0.45 | 0.61 |
| 123 | 7.89 | S 72% | 0.54 | 0.38 | 0.59 | 0.51 |
| 124 | 7.95 | S 75% | 0.67 | 0.32 | 0.39 | 0.46 |
| 125 | 8.00 | S 73% | 0.61 | 0.40 | 0.39 | 0.47 |
| 126 | 8.07 | S 67% | 0.61 | 0.39 | 0.75 | 0.58 |
| 127 | 8.11 | S 72% | 0.57 | 0.23 | 0.64 | 0.48 |
| 128 | 8.19 | S 79% | 0.27 | 0.00 | 0.30 | 0.19 |
| 129 | 8.70 | S 74% | 0.41 | 0.23 | 0.07 | 0.23 |
| 130 | 8.71 | S 75% | 0.47 | 0.30 | 0.22 | 0.33 |
| 131 | 9.03 | S 90% | 0.33 | 0.08 | 0.35 | 0.25 |
| 132 | 9.81 | S 72% | 0.58 | 0.38 | 0.51 | 0.49 |
| 133 | 9.85 | S 63% | 0.66 | 0.11 | 0.29 | 0.35 |
| 134 | 9.96 | S 45% | 0.81 | 0.32 | 0.33 | 0.49 |
| 135 | 10.05 | S 68% | 0.20 | 0.45 | 0.21 | 0.29 |
| 136 | 10.20 | S 69% | 0.57 | 0.12 | 0.33 | 0.34 |
| 137 | 10.44 | Al 55% | 0.69 | 0.56 | 0.63 | 0.63 |
| 138 | 10.58 | S 53% | 0.44 | 0.26 | 0.41 | 0.37 |
| 139 | 11.19 | S 71% | 0.39 | 0.19 | 0.16 | 0.25 |
| 140 | 11.22 | S 53% | 0.86 | 0.51 | 0.68 | 0.68 |
| 141 | 11.29 | Al 57% | 0.31 | 0.24 | 0.34 | 0.29 |
| 142 | 11.38 | S 63% | 0.06 | 0.19 | 0.24 | 0.16 |
| 143 | 11.66 | B 81% | −0.20 | −0.30 | −0.19 | −0.23 |
| 144 | 11.68 | B 76% | −0.15 | −0.23 | −0.06 | −0.15 |
| 145 | 11.70 | S 53% | 0.67 | 0.34 | 0.55 | 0.52 |
| 146 | 12.16 | Al 43% | 0.61 | 0.58 | 0.39 | 0.53 |
| 147 | 12.22 | S 50% | −0.07 | −0.12 | −0.09 | −0.09 |
| 148 | 12.31 | B 69% | −0.14 | −0.09 | 0.12 | −0.04 |
| 149 | 12.32 | B 65% | −0.59 | −0.14 | 0.06 | −0.22 |
| 150 | 12.59 | B 60% | 0.01 | −0.04 | −0.01 | −0.01 |
| 151 | 12.75 | Al 46% | 0.62 | 0.78 | 0.56 | 0.65 |
| 152 | 13.51 | S 77% | 0.08 | 0.38 | 0.12 | 0.19 |
| 153 | 13.87 | S 82% | 0.41 | 0.18 | 0.10 | 0.23 |
| 154 | 14.15 | S 76% | 0.51 | 0.32 | 0.26 | 0.36 |
| 155 | 14.61 | S 85% | 0.42 | 0.14 | 0.12 | 0.23 |
| 156 | 14.79 | S 85% | 0.50 | 0.28 | 0.24 | 0.34 |
| 157 | 17.25 | B 94% | 1.03 | 0.75 | −0.07 | 0.57 |
| 158 | 18.17 | B 88% | 0.41 | 0.66 | 0.32 | 0.46 |
| 159 | 18.43 | B 84% | 0.47 | 0.02 | −0.16 | 0.11 |
| 160 | 18.84 | B 86% | 0.66 | 0.61 | 0.62 | 0.63 |
| 161 | 19.45 | B 84% | 1.29 | 0.12 | 0.28 | 0.57 |
| 162 | 19.49 | B 91% | 0.57 | 0.92 | 0.67 | 0.72 |
| 163 | 19.76 | B 84% | 0.56 | 0.39 | 0.13 | 0.36 |
| 164 | 19.79 | B 83% | 1.20 | 0.24 | 0.44 | 0.62 |
| 165 | 21.06 | B 85% | 1.46 | −0.13 | 0.03 | 0.45 |
| 166 | 21.49 | B 84% | 0.93 | 0.23 | 0.53 | 0.56 |
| 167 | 21.66 | B 84% | 0.04 | −0.03 | 0.11 | 0.04 |
| 168 | 22.78 | B 84% | 1.19 | 0.12 | 0.36 | 0.56 |
| 169 | 23.25 | B 83% | 0.23 | 0.32 | 0.18 | 0.24 |
| 170 | 23.47 | B 84% | 0.22 | 0.32 | 0.19 | 0.24 |
| 171 | 25.35 | B 83% | 0.71 | 0.14 | 0.18 | 0.34 |
| 172 | 25.76 | B 84% | 0.41 | 0.14 | 0.27 | 0.27 |
| 173 | 25.99 | B 84% | 0.84 | 0.12 | 0.29 | 0.42 |
| 174 | 26.12 | B 84% | 0.32 | 0.31 | 0.35 | 0.33 |
| 175 | 26.36 | B 84% | 0.35 | 0.30 | 0.19 | 0.28 |
| 176 | 26.44 | B 83% | 0.19 | 0.34 | 0.12 | 0.22 |
| 177 | 28.01 | B 86% | 0.30 | 0.17 | 0.29 | 0.25 |
| 178 | 28.30 | B 85% | 0.42 | 0.16 | 0.32 | 0.30 |
| 179 | 28.52 | B 85% | 0.27 | 0.23 | 0.51 | 0.34 |
| 180 | 28.76 | B 85% | 0.57 | 0.02 | 0.22 | 0.27 |

Over the whole mesh, with the branches numbered by frequency at each wave vector:

| Branch | Range (THz) | Mean γ | Its standard deviation | Heat capacity at 300 K (k) | Mostly |
| --- | --- | --- | --- | --- | --- |
| 1 | 0.16 to 0.53 | 2.09 | 2.40 | 1.000 | Ag 81% |
| 2 | 0.22 to 0.63 | 1.30 | 1.69 | 0.999 | Ag 82% |
| 3 | 0.37 to 0.67 | 0.31 | 1.74 | 0.999 | Ag 81% |
| 4 | 0.52 to 0.70 | 0.09 | 1.71 | 0.999 | Ag 85% |
| 5 | 0.58 to 0.75 | 0.27 | 1.27 | 0.999 | Ag 85% |
| 6 | 0.63 to 0.78 | −0.13 | 1.19 | 0.999 | Ag 85% |
| 7 | 0.72 to 0.82 | 0.28 | 0.84 | 0.999 | Ag 85% |
| 8 | 0.76 to 0.85 | 0.01 | 0.81 | 0.999 | Ag 85% |
| 9 | 0.79 to 0.88 | −0.07 | 0.85 | 0.998 | Ag 84% |
| 10 | 0.82 to 0.92 | −0.06 | 0.80 | 0.998 | Ag 84% |
| 11 | 0.87 to 0.96 | 0.18 | 0.56 | 0.998 | Ag 84% |
| 12 | 0.90 to 0.99 | 0.38 | 0.66 | 0.998 | Ag 84% |
| 13 | 0.93 to 1.03 | 0.68 | 0.59 | 0.998 | Ag 84% |
| 14 | 0.97 to 1.05 | 0.60 | 0.54 | 0.998 | Ag 81% |
| 15 | 0.99 to 1.09 | 0.68 | 0.57 | 0.998 | Ag 80% |
| 16 | 1.03 to 1.13 | 0.72 | 0.47 | 0.998 | Ag 81% |
| 17 | 1.07 to 1.16 | 0.94 | 0.62 | 0.997 | Ag 82% |
| 18 | 1.11 to 1.21 | 1.21 | 0.53 | 0.997 | Ag 82% |
| 19 | 1.14 to 1.23 | 1.48 | 0.58 | 0.997 | Ag 82% |
| 20 | 1.18 to 1.25 | 1.40 | 0.57 | 0.997 | Ag 80% |
| 21 | 1.20 to 1.28 | 1.09 | 0.43 | 0.997 | Ag 81% |
| 22 | 1.24 to 1.31 | 1.34 | 0.34 | 0.997 | Ag 82% |
| 23 | 1.28 to 1.35 | 1.34 | 0.31 | 0.996 | Ag 82% |
| 24 | 1.30 to 1.37 | 1.33 | 0.27 | 0.996 | Ag 83% |
| 25 | 1.33 to 1.40 | 1.31 | 0.31 | 0.996 | Ag 82% |
| 26 | 1.38 to 1.44 | 1.42 | 0.29 | 0.996 | Ag 82% |
| 27 | 1.39 to 1.47 | 1.45 | 0.26 | 0.996 | Ag 81% |
| 28 | 1.45 to 1.51 | 1.51 | 0.29 | 0.995 | Ag 81% |
| 29 | 1.47 to 1.55 | 1.59 | 0.30 | 0.995 | Ag 80% |
| 30 | 1.51 to 1.56 | 1.66 | 0.28 | 0.995 | Ag 79% |
| 31 | 1.53 to 1.60 | 1.68 | 0.28 | 0.995 | Ag 80% |
| 32 | 1.56 to 1.62 | 1.70 | 0.31 | 0.995 | Ag 79% |
| 33 | 1.60 to 1.67 | 1.59 | 0.33 | 0.994 | Ag 78% |
| 34 | 1.62 to 1.69 | 1.60 | 0.36 | 0.994 | Ag 78% |
| 35 | 1.66 to 1.74 | 1.69 | 0.34 | 0.994 | Ag 79% |
| 36 | 1.69 to 1.77 | 1.56 | 0.37 | 0.994 | Ag 79% |
| 37 | 1.71 to 1.81 | 1.49 | 0.47 | 0.993 | Ag 79% |
| 38 | 1.76 to 1.88 | 1.55 | 0.39 | 0.993 | Ag 75% |
| 39 | 1.78 to 1.92 | 1.67 | 0.27 | 0.993 | Ag 77% |
| 40 | 1.83 to 1.95 | 1.59 | 0.22 | 0.992 | Ag 76% |
| 41 | 1.87 to 1.97 | 1.59 | 0.32 | 0.992 | Ag 77% |
| 42 | 1.92 to 2.01 | 1.39 | 0.27 | 0.992 | Ag 76% |
| 43 | 1.97 to 2.05 | 1.16 | 0.31 | 0.991 | Ag 75% |
| 44 | 2.00 to 2.07 | 1.12 | 0.31 | 0.991 | Ag 75% |
| 45 | 2.03 to 2.11 | 1.25 | 0.28 | 0.991 | Ag 76% |
| 46 | 2.06 to 2.14 | 1.28 | 0.25 | 0.991 | Ag 74% |
| 47 | 2.12 to 2.16 | 1.41 | 0.19 | 0.990 | Ag 75% |
| 48 | 2.16 to 2.22 | 1.32 | 0.23 | 0.990 | Ag 75% |
| 49 | 2.19 to 2.26 | 1.33 | 0.19 | 0.989 | Ag 74% |
| 50 | 2.24 to 2.30 | 1.50 | 0.19 | 0.989 | Ag 76% |
| 51 | 2.26 to 2.36 | 1.27 | 0.29 | 0.989 | Ag 71% |
| 52 | 2.32 to 2.42 | 1.17 | 0.24 | 0.988 | Ag 65% |
| 53 | 2.37 to 2.44 | 1.23 | 0.24 | 0.988 | Ag 69% |
| 54 | 2.42 to 2.49 | 1.21 | 0.22 | 0.987 | Ag 65% |
| 55 | 2.45 to 2.53 | 1.16 | 0.21 | 0.987 | Ag 69% |
| 56 | 2.51 to 2.58 | 1.29 | 0.19 | 0.986 | Ag 63% |
| 57 | 2.55 to 2.62 | 1.29 | 0.23 | 0.986 | Ag 66% |
| 58 | 2.60 to 2.66 | 1.17 | 0.30 | 0.985 | Ag 66% |
| 59 | 2.65 to 2.72 | 1.05 | 0.20 | 0.985 | Ag 66% |
| 60 | 2.69 to 2.81 | 1.30 | 0.20 | 0.984 | Ag 62% |
| 61 | 2.77 to 2.86 | 1.23 | 0.24 | 0.983 | Ag 58% |
| 62 | 2.82 to 2.91 | 1.07 | 0.33 | 0.983 | Ag 58% |
| 63 | 2.89 to 2.97 | 1.03 | 0.18 | 0.982 | Ag 60% |
| 64 | 2.94 to 3.11 | 1.09 | 0.24 | 0.981 | Ag 40% |
| 65 | 2.97 to 3.16 | 1.26 | 0.27 | 0.980 | S 36% |
| 66 | 3.05 to 3.29 | 0.97 | 0.17 | 0.979 | Ag 35% |
| 67 | 3.16 to 3.38 | 1.16 | 0.31 | 0.977 | S 36% |
| 68 | 3.28 to 3.46 | 1.00 | 0.17 | 0.976 | Ag 32% |
| 69 | 3.33 to 3.53 | 0.96 | 0.19 | 0.975 | Se 39% |
| 70 | 3.38 to 3.61 | 0.87 | 0.17 | 0.974 | Se 38% |
| 71 | 3.48 to 3.66 | 0.89 | 0.15 | 0.973 | Se 40% |
| 72 | 3.59 to 3.73 | 0.94 | 0.17 | 0.972 | Se 41% |
| 73 | 3.67 to 3.76 | 0.98 | 0.17 | 0.971 | Se 42% |
| 74 | 3.71 to 3.86 | 0.87 | 0.17 | 0.970 | Se 44% |
| 75 | 3.78 to 3.91 | 0.97 | 0.23 | 0.969 | Se 47% |
| 76 | 3.85 to 3.96 | 0.99 | 0.15 | 0.968 | Se 48% |
| 77 | 3.91 to 4.03 | 0.96 | 0.14 | 0.967 | Se 46% |
| 78 | 3.97 to 4.07 | 1.07 | 0.14 | 0.966 | Se 45% |
| 79 | 4.03 to 4.15 | 1.03 | 0.13 | 0.965 | Se 43% |
| 80 | 4.10 to 4.23 | 0.96 | 0.13 | 0.964 | Se 42% |
| 81 | 4.17 to 4.26 | 1.01 | 0.14 | 0.963 | Se 47% |
| 82 | 4.23 to 4.32 | 1.11 | 0.18 | 0.962 | Se 48% |
| 83 | 4.29 to 4.39 | 1.11 | 0.15 | 0.961 | Se 48% |
| 84 | 4.37 to 4.45 | 1.07 | 0.12 | 0.959 | Se 45% |
| 85 | 4.43 to 4.52 | 1.11 | 0.14 | 0.958 | Se 45% |
| 86 | 4.48 to 4.57 | 1.05 | 0.14 | 0.957 | Se 43% |
| 87 | 4.54 to 4.65 | 1.08 | 0.08 | 0.956 | Se 46% |
| 88 | 4.60 to 4.70 | 0.96 | 0.11 | 0.955 | Se 46% |
| 89 | 4.66 to 4.77 | 0.91 | 0.13 | 0.954 | Se 56% |
| 90 | 4.77 to 4.86 | 0.87 | 0.11 | 0.952 | Se 59% |
| 91 | 4.83 to 4.95 | 0.86 | 0.12 | 0.951 | Se 51% |
| 92 | 4.91 to 5.02 | 0.78 | 0.17 | 0.949 | Se 51% |
| 93 | 4.96 to 5.07 | 0.72 | 0.14 | 0.948 | Se 53% |
| 94 | 5.04 to 5.13 | 0.93 | 0.13 | 0.947 | Se 52% |
| 95 | 5.06 to 5.22 | 1.00 | 0.12 | 0.945 | Se 49% |
| 96 | 5.17 to 5.26 | 0.91 | 0.10 | 0.944 | Se 54% |
| 97 | 5.23 to 5.39 | 0.83 | 0.08 | 0.942 | Se 49% |
| 98 | 5.32 to 5.49 | 0.84 | 0.08 | 0.940 | Se 39% |
| 99 | 5.49 to 5.64 | 0.71 | 0.07 | 0.936 | Se 42% |
| 100 | 5.60 to 5.73 | 0.58 | 0.10 | 0.934 | Se 43% |
| 101 | 5.69 to 5.82 | 0.47 | 0.08 | 0.932 | Se 48% |
| 102 | 5.77 to 5.89 | 0.55 | 0.09 | 0.931 | S 51% |
| 103 | 5.84 to 5.93 | 0.47 | 0.05 | 0.929 | Se 43% |
| 104 | 5.88 to 6.01 | 0.60 | 0.10 | 0.928 | S 56% |
| 105 | 5.98 to 6.03 | 0.65 | 0.06 | 0.927 | S 48% |
| 106 | 6.01 to 6.10 | 0.74 | 0.12 | 0.925 | S 56% |
| 107 | 6.07 to 6.15 | 0.50 | 0.12 | 0.924 | S 44% |
| 108 | 6.12 to 6.26 | 0.69 | 0.10 | 0.922 | S 50% |
| 109 | 6.25 to 6.32 | 0.71 | 0.12 | 0.920 | S 47% |
| 110 | 6.33 to 6.46 | 0.68 | 0.10 | 0.917 | S 45% |
| 111 | 6.42 to 6.54 | 0.76 | 0.09 | 0.915 | S 47% |
| 112 | 6.52 to 6.61 | 0.75 | 0.23 | 0.913 | Se 43% |
| 113 | 6.62 to 6.71 | 0.60 | 0.08 | 0.911 | Se 48% |
| 114 | 6.66 to 6.75 | 0.83 | 0.07 | 0.910 | Se 43% |
| 115 | 6.76 to 6.82 | 0.55 | 0.09 | 0.907 | S 55% |
| 116 | 6.82 to 6.88 | 0.62 | 0.15 | 0.906 | S 47% |
| 117 | 6.91 to 6.95 | 0.56 | 0.07 | 0.904 | S 51% |
| 118 | 7.00 to 7.07 | 0.94 | 0.06 | 0.901 | S 45% |
| 119 | 7.13 to 7.22 | 0.92 | 0.04 | 0.897 | S 44% |
| 120 | 7.28 to 7.37 | 0.76 | 0.10 | 0.893 | S 58% |
| 121 | 7.43 to 7.61 | 0.60 | 0.02 | 0.888 | S 53% |
| 122 | 7.53 to 7.67 | 0.63 | 0.05 | 0.885 | S 60% |
| 123 | 7.79 to 7.89 | 0.64 | 0.06 | 0.879 | S 65% |
| 124 | 7.88 to 7.97 | 0.48 | 0.07 | 0.876 | S 71% |
| 125 | 8.00 to 8.02 | 0.52 | 0.03 | 0.874 | S 73% |
| 126 | 8.02 to 8.11 | 0.50 | 0.04 | 0.873 | S 72% |
| 127 | 8.09 to 8.18 | 0.53 | 0.04 | 0.870 | S 72% |
| 128 | 8.17 to 8.22 | 0.20 | 0.04 | 0.868 | S 81% |
| 129 | 8.66 to 8.82 | 0.38 | 0.09 | 0.852 | S 77% |
| 130 | 8.72 to 8.99 | 0.24 | 0.05 | 0.847 | S 82% |
| 131 | 8.99 to 9.10 | 0.18 | 0.09 | 0.843 | S 84% |
| 132 | 9.39 to 9.79 | 0.22 | 0.06 | 0.827 | S 77% |
| 133 | 9.78 to 9.82 | 0.47 | 0.01 | 0.818 | S 70% |
| 134 | 9.95 to 9.99 | 0.61 | 0.04 | 0.813 | Al 62% |
| 135 | 10.05 to 10.15 | 0.29 | 0.01 | 0.808 | S 69% |
| 136 | 10.27 to 10.50 | 0.43 | 0.09 | 0.797 | S 56% |
| 137 | 10.44 to 10.57 | 0.53 | 0.14 | 0.794 | Al 41% |
| 138 | 10.57 to 10.66 | 0.44 | 0.05 | 0.791 | S 56% |
| 139 | 11.03 to 11.18 | 0.22 | 0.01 | 0.774 | S 70% |
| 140 | 11.16 to 11.24 | 0.51 | 0.16 | 0.771 | S 62% |
| 141 | 11.25 to 11.37 | 0.30 | 0.07 | 0.767 | S 48% |
| 142 | 11.30 to 11.38 | 0.23 | 0.06 | 0.766 | S 46% |
| 143 | 11.48 to 11.66 | 0.35 | 0.23 | 0.758 | S 36% |
| 144 | 11.66 to 11.68 | −0.23 | 0.06 | 0.754 | B 80% |
| 145 | 11.69 to 11.76 | 0.06 | 0.17 | 0.752 | B 60% |
| 146 | 12.16 to 12.23 | 0.49 | 0.06 | 0.735 | Al 42% |
| 147 | 12.22 to 12.27 | −0.20 | 0.08 | 0.733 | B 57% |
| 148 | 12.30 to 12.31 | −0.05 | 0.03 | 0.731 | B 71% |
| 149 | 12.32 to 12.41 | −0.07 | 0.08 | 0.729 | B 51% |
| 150 | 12.59 to 12.60 | −0.02 | 0.01 | 0.721 | B 60% |
| 151 | 12.75 to 12.90 | 0.66 | 0.00 | 0.712 | Al 46% |
| 152 | 13.51 to 13.52 | 0.19 | 0.00 | 0.687 | S 77% |
| 153 | 13.87 to 14.01 | 0.22 | 0.01 | 0.671 | S 82% |
| 154 | 14.16 to 14.24 | 0.35 | 0.01 | 0.662 | S 77% |
| 155 | 14.53 to 14.61 | 0.24 | 0.01 | 0.648 | S 84% |
| 156 | 14.78 to 14.80 | 0.35 | 0.01 | 0.640 | S 85% |
| 157 | 17.25 to 17.33 | 0.57 | 0.00 | 0.548 | B 93% |
| 158 | 18.17 to 18.24 | 0.45 | 0.00 | 0.516 | B 89% |
| 159 | 18.39 to 18.44 | 0.12 | 0.01 | 0.508 | B 84% |
| 160 | 18.81 to 18.90 | 0.62 | 0.00 | 0.493 | B 85% |
| 161 | 19.44 to 19.47 | 0.64 | 0.05 | 0.472 | B 88% |
| 162 | 19.47 to 19.54 | 0.64 | 0.04 | 0.471 | B 88% |
| 163 | 19.77 to 19.82 | 0.55 | 0.07 | 0.461 | B 84% |
| 164 | 19.80 to 19.94 | 0.40 | 0.09 | 0.458 | B 84% |
| 165 | 20.98 to 21.06 | 0.46 | 0.01 | 0.420 | B 85% |
| 166 | 21.46 to 21.54 | 0.56 | 0.01 | 0.405 | B 84% |
| 167 | 21.61 to 21.72 | 0.05 | 0.01 | 0.400 | B 84% |
| 168 | 22.70 to 22.79 | 0.55 | 0.00 | 0.367 | B 85% |
| 169 | 23.25 to 23.35 | 0.25 | 0.01 | 0.352 | B 83% |
| 170 | 23.37 to 23.53 | 0.25 | 0.00 | 0.347 | B 84% |
| 171 | 25.31 to 25.46 | 0.34 | 0.00 | 0.295 | B 83% |
| 172 | 25.77 to 25.86 | 0.28 | 0.01 | 0.283 | B 84% |
| 173 | 25.98 to 26.13 | 0.38 | 0.02 | 0.278 | B 84% |
| 174 | 26.12 to 26.24 | 0.34 | 0.01 | 0.274 | B 84% |
| 175 | 26.34 to 26.44 | 0.24 | 0.04 | 0.270 | B 84% |
| 176 | 26.43 to 26.64 | 0.26 | 0.04 | 0.267 | B 84% |
| 177 | 28.01 to 28.09 | 0.25 | 0.00 | 0.232 | B 85% |
| 178 | 28.29 to 28.37 | 0.30 | 0.00 | 0.226 | B 85% |
| 179 | 28.49 to 28.56 | 0.32 | 0.00 | 0.222 | B 85% |
| 180 | 28.76 to 28.88 | 0.28 | 0.00 | 0.215 | B 85% |

#### Expansion to first order

Warming at a fixed cell builds up a thermal pressure, positive in compression, whose slope with temperature is Σ c·γᵢ/V over the modes, where c is a mode's heat capacity. Letting the cell yield turns that into α = S·Σ c·γ/V. At 300 K, Cv = 2.5571 k per atom and V = 19.571 Å³ per atom, so Cv/V = 1.8039 MPa/K.

| Direction | γ, weighted by heat capacity | Thermal pressure's slope (MPa/K) | α (10⁻⁶/K) |
| --- | --- | --- | --- |
| xx | 0.837 | 1.510 | 7.90 |
| yy | 1.022 | 1.844 | 24.63 |
| zz | 0.681 | 1.228 | 5.64 |
| yz | 0.084 | 0.151 | 21.55 |
| xz | −0.116 | −0.210 | −11.57 |
| xy | −0.057 | −0.103 | 0.10 |

The first three add up to a volume coefficient of 38.2×10⁻⁶/K, and the shears are engineering strains. The tensor's principal values are −2.1, 10.5, 29.8×10⁻⁶/K. Zero-point motion alone swells the static cell by 0.45% in volume. The heat capacity at constant pressure adds T·V·α·C·α, which is 0.0297 k per atom at 300 K.

| T (K) | γ = αBV/Cv | α along a (10⁻⁶/K) | along b | along c | α volume | Volume over the static one (%) | Cp (J/(K mol of atoms)) |
| --- | --- | --- | --- | --- | --- | --- | --- |
| 30 | 1.005 | 2.59 | 10.04 | −2.22 | 12.41 | 0.467 | 5.481 |
| 40 | 1.024 | 3.10 | 12.82 | −1.26 | 16.79 | 0.482 | 7.282 |
| 50 | 1.020 | 3.59 | 14.93 | −0.51 | 20.27 | 0.500 | 8.830 |
| 75 | 0.983 | 4.64 | 18.52 | 0.62 | 26.30 | 0.559 | 11.903 |
| 100 | 0.943 | 5.41 | 20.63 | 1.21 | 29.97 | 0.630 | 14.155 |
| 125 | 0.910 | 5.99 | 21.93 | 1.60 | 32.34 | 0.708 | 15.856 |
| 150 | 0.883 | 6.44 | 22.77 | 1.89 | 33.97 | 0.791 | 17.184 |
| 200 | 0.843 | 7.11 | 23.75 | 2.31 | 36.05 | 0.967 | 19.133 |
| 250 | 0.816 | 7.61 | 24.26 | 2.61 | 37.32 | 1.150 | 20.501 |
| 300 | 0.797 | 7.99 | 24.55 | 2.85 | 38.17 | 1.339 | 21.508 |
| 350 | 0.783 | 8.28 | 24.73 | 3.04 | 38.77 | 1.531 | 22.269 |
| 400 | 0.773 | 8.50 | 24.86 | 3.18 | 39.21 | 1.726 | 22.855 |
| 450 | 0.765 | 8.67 | 24.94 | 3.30 | 39.53 | 1.923 | 23.316 |
| 500 | 0.760 | 8.80 | 25.00 | 3.39 | 39.78 | 2.122 | 23.686 |
| 600 | 0.751 | 8.99 | 25.08 | 3.53 | 40.13 | 2.521 | 24.239 |
| 700 | 0.746 | 9.11 | 25.12 | 3.62 | 40.35 | 2.924 | 24.635 |
| 800 | 0.743 | 9.20 | 25.15 | 3.69 | 40.50 | 3.328 | 24.935 |
| 900 | 0.740 | 9.26 | 25.17 | 3.73 | 40.61 | 3.734 | 25.176 |
| 1000 | 0.738 | 9.30 | 25.19 | 3.77 | 40.69 | 4.140 | 25.378 |

Under 30 K the mesh is too coarse for the few modes that count.

#### The quasi-harmonic approximation over volume

At each of these volumes the cell's shape and the atoms were relaxed in the static potential, and the phonons were calculated again. Energies are in meV per atom, the static one being measured from the static minimum.

| Change (%) | Volume (Å³/atom) | Static energy | Static pressure (GPa) | Lowest mode (THz) | Mean (THz) | Phonons' free energy at 0 K | 300 K | 600 K | 900 K | In the fit |
| --- | --- | --- | --- | --- | --- | --- | --- | --- | --- | --- |
| −3.5 | 18.886 | 3.07 | 1.516 | 0.17 | 7.539 | 46.77 | −12.51 | −144.79 | −315.17 | yes |
| −2.0 | 19.179 | 0.96 | 0.808 | 0.16 | 7.472 | 46.35 | −13.97 | −147.57 | −319.30 | yes |
| −1.0 | 19.375 | 0.23 | 0.387 | 0.16 | 7.438 | 46.14 | −14.71 | −148.99 | −321.40 | yes |
| 0.0 | 19.571 | 0.00 | 0.000 | 0.16 | 7.404 | 45.93 | −15.27 | −150.03 | −322.94 | yes |
| 1.0 | 19.766 | 0.22 | −0.364 | 0.15 | 7.369 | 45.71 | −16.06 | −151.53 | −325.17 | yes |
| 2.0 | 19.962 | 0.87 | −0.692 | 0.14 | 7.336 | 45.51 | −16.87 | −153.09 | −327.48 | yes |
| 3.5 | 20.256 | 2.55 | −1.133 | 0.06i | 7.291 | 45.23 | −17.58 | −154.23 | −329.01 | no |
| 5.0 | 20.549 | 4.89 | −1.480 | 0.15 | 7.267 | 45.08 | −17.79 | −154.76 | −329.94 | no |
| 7.0 | 20.941 | 8.97 | −1.813 | 0.15 | 7.233 | 44.87 | −18.20 | −155.49 | −331.01 | no |
| 9.5 | 21.430 | 12.26 | −2.188 | 0.15 | 7.197 | 44.65 | −19.27 | −157.58 | −334.13 | no |

Modes that are imaginary or under 0.1 THz are left out of the sums, and take their entropy with them. So the fit uses the longest run of volumes round the static one in which a real lowest mode keeps a third of its frequency, the share that is left out changes by under 0.05%, the cell relaxed, and the results lie on smooth curves.

The static energy is fitted by a third-order Birch–Murnaghan curve, which gives the calculated pressures within 0.01 GPa, and the phonons' free energy by a parabola, which misses it at 300 K by at most 0.134 meV per atom. Their sum F is least at the equilibrium volume. There B = V·∂²F/∂V², α = (∂s/∂V)/B with s the entropy, and Cp = Cv + T·V·B·α².

| T (K) | Volume (Å³/atom) | B (GPa) | α volume (10⁻⁶/K) | The same to first order | Cp (J/(K mol of atoms)) |
| --- | --- | --- | --- | --- | --- |
| 0 | 19.6601 | 37.5 | 0.0 | 0.0 | 0.000 |
| 50 | 19.6755 | 37.3 | 28.2 | 20.3 | 8.878 |
| 75 | 19.6911 | 37.3 | 34.2 | 26.3 | 11.952 |
| 100 | 19.7088 | 37.2 | 37.6 | 30.0 | 14.203 |
| 125 | 19.7279 | 37.2 | 39.8 | 32.3 | 15.904 |
| 150 | 19.7479 | 37.1 | 41.2 | 34.0 | 17.230 |
| 200 | 19.7896 | 37.1 | 42.7 | 36.1 | 19.176 |
| 250 | 19.8321 | 37.0 | 43.4 | 37.3 | 20.541 |
| 300 | 19.8754 | 37.0 | 43.6 | 38.2 | 21.542 |
| 350 | 19.9187 | 37.0 | 43.6 | 38.8 | 22.294 |

By 400 K the least free energy has left the volumes in the fit, and no value is given.

#### Error bars

The first-order calculation was repeated with a supercell of 960 atoms, a mesh of 6×4×4 and strains of ±1.0%. Its lowest mode is 0.22 THz. At 300 K the two runs give the following.

| Run | α along a (10⁻⁶/K) | along b | along c | α volume | γ = αBV/Cv | Static B (GPa) | Cp (J/(K mol of atoms)) | Entropy (J/(K mol of atoms)) |
| --- | --- | --- | --- | --- | --- | --- | --- | --- |
| Main | 7.99 | 24.55 | 2.85 | 38.17 | 0.80 | 37.66 | 21.51 | 34.73 |
| Repeated | 10.96 | 20.34 | 2.50 | 44.29 | 0.92 | 37.52 | 21.57 | 34.73 |

The fit over volume was repeated without an outer volume.

| Fit | B (GPa) | α volume (10⁻⁶/K) |
| --- | --- | --- |
| All volumes | 37.00 | 43.62 |
| Without the smallest | 28.78 | 69.00 |

| Value | Source | Arithmetic | Change |
| --- | --- | --- | --- |
| Volume expansion, first order (10⁻⁶/K) | supercell, mesh and strain | 44.29 − 38.17 | 6.12 |
| Volume expansion, first order (10⁻⁶/K) | the two theories | 43.62 − 38.17 | 5.45 |
| Volume expansion, quasi-harmonic over volume (10⁻⁶/K) | the two theories | 38.17 − 43.62 | −5.45 |
| Volume expansion, quasi-harmonic over volume (10⁻⁶/K) | the fit's range | 69.00 − 43.62 | 25.38 |
| Grüneisen parameter, αBV/Cv | supercell, mesh and strain | 0.92 − 0.80 | 0.12 |
| Grüneisen parameter, αBV/Cv | the two theories | 5.45 × 0.0209, which is BV/Cv in 10⁶ K | 0.11 |
| Cp (J/(K mol of atoms)) | supercell, mesh and strain | 21.57 − 21.51 | 0.06 |
| Cp (J/(K mol of atoms)) | the expansion's bar | 2 × 8.19/42.34 × 0.25, which is Cp − Cv; 42.34 is the sum of the principal expansions without their signs | 0.10 |
| Vibrational entropy (J/(K mol of atoms)) | supercell, mesh and strain | 34.73 − 34.73 | 0.00 |
| Static bulk modulus (GPa) | supercell, mesh and strain | 37.52 − 37.66 | −0.14 |
| Bulk modulus, quasi-harmonic over volume (GPa) | the fit's range | 28.78 − 37.00 | −8.22 |

A value's bar is the root of the sum of the squares of its changes, and at least one in the last place that is printed.

### The polymorph's values

| At 300 K | Value | Error bar | The bar covers | Spread among orderings |
| --- | --- | --- | --- | --- |
| Volume expansion, first order (10⁻⁶/K) | 37.5 | ±13.7 | supercell, mesh and strain; the two theories | 0.2 |
| Volume expansion, quasi-harmonic over volume (10⁻⁶/K) | 47.6 | ±13.0 | the two theories; the fit's range | 1.0 |
| Grüneisen parameter, αBV/Cv | 0.78 | ±0.29 | supercell, mesh and strain; the two theories | 0.00 |
| Cp (J/(K mol of atoms)) | 21.46 | ±0.18 | supercell, mesh and strain; the expansion's bar | 0.01 |
| Vibrational entropy (J/(K mol of atoms)) | 34.73 | ±0.01 | supercell, mesh and strain | 0.00 |
| Static bulk modulus (GPa) | 37.6 | ±0.1 | supercell, mesh and strain | 0.0 |
| Bulk modulus, quasi-harmonic over volume (GPa) | 35.8 | ±3.0 | the fit's range | 0.3 |
| Cp (J/(g K)) | 0.341 | ±0.003 | supercell, mesh and strain; the expansion's bar | 0.000 |
| Debye temperature of the hot limit, from the mean square frequency (K) | 641 | not calculated | nothing | 0 |

The linear expansion of ordering F2-1 at 300 K, to first order and in 10⁻⁶/K, is:

| Run | Along a | Along b | Along c | Least principal value | Middle | Greatest |
| --- | --- | --- | --- | --- | --- | --- |
| Main | 1.2 | 9.5 | 19.9 | −0.2 | 10.8 | 26.9 |
| Repeated with other settings | 8.6 | 9.8 | 18.6 | 4.8 | 9.6 | 32.5 |

As a test, six supercells were drawn from the harmonic phonons' own distribution of displacements, with zero-point motion. This is the rms force that the harmonic constants miss in them, as a share of the whole, at the first of 100, 300 and 600 K where it passes 40%. The test's supercell is smaller than the phonons', and has harmonic constants of its own. A large share need not shift an element's mean frequency much.

| T (K) | All atoms of ordering F2-1 | B | Al | S | Se | Ag |
| --- | --- | --- | --- | --- | --- | --- |
| 300 | 33% | 23% | 25% | 29% | 34% | 59% |
| 600 | 67% | 29% | 32% | 34% | 81% | 88% |

| T (K) | All atoms of ordering F2-37 | S | Se | Al | Ag | B |
| --- | --- | --- | --- | --- | --- | --- |
| 300 | 32% | 29% | 32% | 22% | 55% | 23% |
| 600 | 75% | 39% | 53% | 31% | 94% | 30% |

Each error bar is the weighted mean of the orderings' own. No bar covers anharmonicity beyond the quasi-harmonic level or the functional's error. In ordering F2-1 67% of the rms force at 600 K isn't harmonic, so its values at that temperature and above are rough. For Ag in ordering F2-1 59% of the rms force isn't harmonic at 300 K, so that element's motion is rough from there. In ordering F2-37 75% of the rms force at 600 K isn't harmonic, so its values at that temperature and above are rough. For Ag in ordering F2-37 55% of the rms force isn't harmonic at 300 K, so that element's motion is rough from there. No separate long-range electric term is added to the phonons, so the splitting of longitudinal from transverse optical modes is missing at Γ and rough near it. Values above room temperature assume that the phase survives.

## Inelastic neutron scattering of polymorph F2

The phonons here are calculated in the learned interatomic potential that was used for the structure search.

A neutron that creates a phonon loses that phonon's energy, so the scattering at each momentum transfer Q maps the spectrum. For one mode of angular frequency ω and eigenvector e, the strength is |Σ b·exp(−Q·U·Q/2)·(Q·e)/√m|²·(n + 1)·ħ/(2ω). Σ runs over the primitive cell's N atoms, b is the natural element's coherent scattering length in pymatgen's table, U the atom's mean square displacement, m its mass and n the mode's occupation. The dynamical matrix is taken at Q with the atoms' positions in its phases, so e already holds the phase factor through which the atoms interfere. S(Q, E) is the sum of the strengths in an energy bin, averaged over the directions of Q, and divided by N and by the bin's width. Modes under 0.1 THz are left out.

Polymorph F2 is an ensemble of orderings. This covers ordering F2-1 (P1, 60 atoms) and ordering F2-37 (P1, 60 atoms), which stand for 94% and 6% of its weight at 300 K, each for itself and for any uncalculated orderings that are assigned to it.

### Ordering F2-1

The phonons are the learned potential's, from a supercell of 2040 atoms. In each of 40 shells of Q, 0.25 1/Å thick, 100 vectors were drawn at random. The table gives S(Q, E) in thousandths of fm² per meV and atom, averaged over ranges of Q in 1/Å. Empty rows are skipped. Below the optical modes the scattering comes from few of the vectors, and is the least sure. Warming fills the low modes, but its thermal factor also weakens every one-phonon line, so the warm spectrum can lie under the cold one at high energies.

| Energy (meV) | 20 K, Q 0 to 2 | 20 K, Q 2 to 4 | 20 K, Q 4 to 6 | 20 K, Q 6 to 8 | 20 K, Q 8 to 10 | 300 K, Q 2 to 10 |
| --- | --- | --- | --- | --- | --- | --- |
| 0.0 to 2.6 | 2.3 | 41.3 | 105.3 | 164.3 | 233.4 | 423.2 |
| 2.6 to 5.2 | 6.5 | 86.8 | 223.7 | 395.1 | 560.9 | 610.5 |
| 5.2 to 7.8 | 4.2 | 49.8 | 127.1 | 220.3 | 316.6 | 264.0 |
| 7.8 to 10.4 | 3.1 | 31.7 | 79.4 | 140.8 | 207.2 | 142.5 |
| 10.4 to 13.0 | 2.1 | 17.8 | 43.9 | 85.7 | 123.6 | 77.1 |
| 13.0 to 15.6 | 2.0 | 13.2 | 34.3 | 63.0 | 94.9 | 56.3 |
| 15.6 to 18.2 | 2.2 | 13.3 | 34.5 | 66.5 | 98.0 | 52.5 |
| 18.2 to 20.7 | 2.2 | 12.3 | 32.5 | 62.0 | 88.9 | 44.2 |
| 20.7 to 23.3 | 1.5 | 7.8 | 19.9 | 36.8 | 55.9 | 24.8 |
| 23.3 to 25.9 | 1.3 | 6.9 | 19.3 | 35.9 | 51.2 | 23.8 |
| 25.9 to 28.5 | 0.9 | 5.2 | 13.8 | 25.9 | 37.0 | 16.6 |
| 28.5 to 31.1 | 0.7 | 3.7 | 10.5 | 20.3 | 28.1 | 12.2 |
| 31.1 to 33.7 | 0.5 | 3.0 | 7.6 | 14.7 | 20.5 | 8.6 |
| 33.7 to 36.3 | 0.4 | 2.7 | 7.1 | 14.0 | 18.9 | 8.5 |
| 36.3 to 38.9 | 0.1 | 0.8 | 2.3 | 4.5 | 6.1 | 2.8 |
| 38.9 to 41.5 | 0.2 | 1.1 | 2.8 | 5.2 | 7.8 | 3.2 |
| 41.5 to 44.1 | 0.3 | 1.7 | 4.8 | 8.7 | 12.6 | 5.0 |
| 44.1 to 46.7 | 0.4 | 2.1 | 5.3 | 9.2 | 13.2 | 5.4 |
| 46.7 to 49.3 | 0.7 | 5.8 | 14.0 | 25.9 | 36.7 | 14.9 |
| 49.3 to 51.9 | 0.4 | 3.2 | 7.7 | 14.1 | 19.4 | 8.0 |
| 51.9 to 54.5 | 0.4 | 3.1 | 7.7 | 14.2 | 19.2 | 7.7 |
| 57.1 to 59.7 | 0.1 | 0.9 | 2.1 | 3.8 | 5.5 | 2.1 |
| 59.7 to 62.2 | 0.1 | 0.7 | 1.8 | 3.3 | 4.8 | 1.8 |
| 72.6 to 75.2 | 0.2 | 1.2 | 3.3 | 5.8 | 8.7 | 3.3 |
| 75.2 to 77.8 | 0.4 | 2.3 | 6.4 | 11.1 | 16.1 | 6.3 |
| 77.8 to 80.4 | 0.2 | 1.1 | 3.0 | 5.1 | 7.9 | 3.0 |
| 80.4 to 83.0 | 0.6 | 3.6 | 9.5 | 15.7 | 24.0 | 9.3 |
| 83.0 to 85.6 | 0.1 | 0.9 | 2.4 | 3.6 | 5.7 | 2.2 |
| 88.2 to 90.8 | 0.3 | 1.9 | 5.1 | 8.7 | 14.2 | 5.2 |
| 90.8 to 93.4 | 0.3 | 2.0 | 5.1 | 8.8 | 13.8 | 4.6 |
| 93.4 to 96.0 | 0.2 | 1.0 | 2.5 | 4.1 | 6.9 | 2.6 |
| 96.0 to 98.6 | 0.2 | 1.0 | 2.4 | 4.0 | 6.0 | 1.8 |
| 103.7 to 106.3 | 0.1 | 0.9 | 2.1 | 3.7 | 6.1 | 2.1 |
| 106.3 to 108.9 | 0.5 | 3.3 | 8.3 | 14.6 | 21.9 | 7.9 |
| 108.9 to 111.5 | 0.2 | 0.9 | 2.2 | 3.8 | 6.1 | 2.1 |
| 114.1 to 116.7 | 0.1 | 0.9 | 2.0 | 3.4 | 5.7 | 1.9 |
| 116.7 to 119.3 | 0.3 | 1.7 | 4.0 | 7.0 | 11.1 | 3.9 |
| 119.3 to 121.9 | 0.1 | 0.7 | 1.8 | 3.4 | 5.1 | 1.9 |

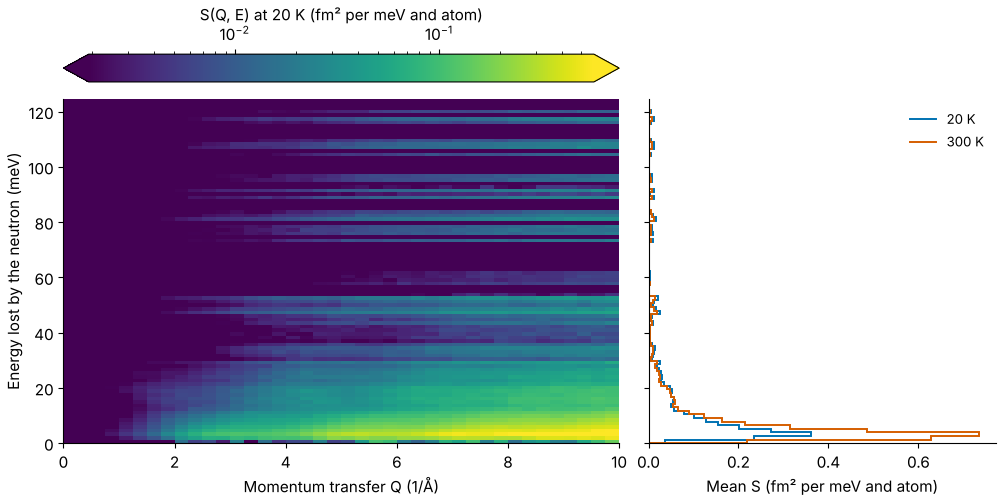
The coherent one-phonon scattering by a powder of ordering F2-1 at 20 K (left, on a logarithmic scale), and its mean over Q from 2 to 10 1/Å at two temperatures (right). The speckle comes from sampling 100 vectors in each shell of Q.

These are the peaks of the mean spectrum at 20 K. A peak is a bin, 1.30 meV wide, that stands over three combined standard errors above the dip between it and any higher one. The search starts after the first bin that lies wholly above 0.1 THz, and at most the ten highest are listed.

| Energy (meV) | THz | S (fm² per meV and atom) | Standard error of S over ten batches of directions |
| --- | --- | --- | --- |
| 3.2 | 0.78 | 0.3606 | ±0.0040 |
| 16.2 | 3.92 | 0.0557 | ±0.0008 |
| 24.0 | 5.80 | 0.0297 | ±0.0005 |
| 29.2 | 7.06 | 0.0245 | ±0.0003 |
| 34.4 | 8.31 | 0.0138 | ±0.0002 |
| 47.3 | 11.44 | 0.0252 | ±0.0002 |
| 52.5 | 12.70 | 0.0203 | ±0.0005 |
| 81.0 | 19.60 | 0.0166 | ±0.0002 |
| 91.4 | 22.11 | 0.0126 | ±0.0002 |
| 107.0 | 25.87 | 0.0123 | ±0.0002 |

### Ordering F2-37

The phonons are the learned potential's, from a supercell of 2040 atoms. In each of 40 shells of Q, 0.25 1/Å thick, 100 vectors were drawn at random. The table gives S(Q, E) in thousandths of fm² per meV and atom, averaged over ranges of Q in 1/Å. Empty rows are skipped. Below the optical modes the scattering comes from few of the vectors, and is the least sure. Warming fills the low modes, but its thermal factor also weakens every one-phonon line, so the warm spectrum can lie under the cold one at high energies.

| Energy (meV) | 20 K, Q 0 to 2 | 20 K, Q 2 to 4 | 20 K, Q 4 to 6 | 20 K, Q 6 to 8 | 20 K, Q 8 to 10 | 300 K, Q 2 to 10 |
| --- | --- | --- | --- | --- | --- | --- |
| 0.0 to 2.6 | 2.4 | 39.7 | 96.3 | 161.2 | 231.1 | 399.3 |
| 2.6 to 5.2 | 6.3 | 84.9 | 214.9 | 377.0 | 536.0 | 587.0 |
| 5.2 to 7.8 | 4.3 | 50.7 | 129.4 | 226.2 | 324.2 | 274.3 |
| 7.8 to 10.4 | 3.1 | 31.4 | 79.6 | 141.1 | 207.8 | 144.6 |
| 10.4 to 12.9 | 2.1 | 17.6 | 43.4 | 81.5 | 118.7 | 75.2 |
| 12.9 to 15.5 | 1.9 | 13.2 | 33.4 | 63.8 | 93.3 | 57.5 |
| 15.5 to 18.1 | 2.2 | 13.9 | 36.5 | 70.2 | 103.6 | 56.4 |
| 18.1 to 20.7 | 2.0 | 11.6 | 30.2 | 56.8 | 83.1 | 41.1 |
| 20.7 to 23.3 | 1.4 | 7.4 | 19.2 | 36.2 | 54.0 | 24.4 |
| 23.3 to 25.9 | 1.5 | 7.8 | 21.6 | 39.8 | 58.7 | 27.1 |
| 25.9 to 28.5 | 1.2 | 6.4 | 17.9 | 33.7 | 48.0 | 21.6 |
| 28.5 to 31.1 | 0.6 | 3.2 | 8.8 | 17.6 | 24.3 | 10.4 |
| 31.1 to 33.6 | 0.6 | 3.9 | 10.2 | 19.2 | 27.2 | 11.8 |
| 33.6 to 36.2 | 0.2 | 1.2 | 3.5 | 6.5 | 8.6 | 3.9 |
| 36.2 to 38.8 | 0.1 | 1.1 | 2.8 | 5.7 | 7.5 | 3.3 |
| 38.8 to 41.4 | 0.3 | 1.5 | 4.0 | 7.3 | 10.6 | 4.5 |
| 41.4 to 44.0 | 0.3 | 1.8 | 4.6 | 8.6 | 12.5 | 4.9 |
| 44.0 to 46.6 | 0.2 | 1.2 | 3.4 | 6.2 | 8.4 | 3.5 |
| 46.6 to 49.2 | 0.7 | 5.1 | 12.3 | 22.4 | 32.0 | 13.0 |
| 49.2 to 51.8 | 0.6 | 4.6 | 11.2 | 20.9 | 28.8 | 11.6 |
| 51.8 to 54.3 | 0.3 | 1.7 | 4.3 | 7.8 | 10.6 | 4.2 |
| 54.3 to 56.9 | 0.1 | 0.6 | 1.4 | 2.7 | 3.7 | 1.4 |
| 56.9 to 59.5 | 0.2 | 1.0 | 2.4 | 4.2 | 6.3 | 2.4 |
| 59.5 to 62.1 | 0.1 | 0.8 | 2.0 | 3.7 | 5.5 | 2.1 |
| 69.9 to 72.5 | 0.2 | 1.2 | 3.6 | 6.2 | 9.0 | 3.5 |
| 75.0 to 77.6 | 0.4 | 2.3 | 6.4 | 11.3 | 16.8 | 6.4 |
| 77.6 to 80.2 | 0.2 | 1.2 | 3.0 | 5.2 | 8.0 | 2.9 |
| 80.2 to 82.8 | 0.8 | 4.6 | 12.1 | 19.8 | 30.2 | 11.6 |
| 85.4 to 88.0 | 0.2 | 1.1 | 2.7 | 4.6 | 7.6 | 2.8 |
| 88.0 to 90.6 | 0.3 | 1.9 | 5.1 | 8.7 | 14.2 | 5.1 |
| 93.2 to 95.7 | 0.2 | 1.0 | 2.5 | 4.2 | 7.1 | 2.5 |
| 95.7 to 98.3 | 0.3 | 1.9 | 4.8 | 8.1 | 12.1 | 3.8 |
| 103.5 to 106.1 | 0.1 | 0.8 | 2.2 | 3.7 | 6.1 | 2.1 |
| 106.1 to 108.7 | 0.4 | 2.5 | 6.5 | 11.3 | 16.8 | 6.3 |
| 108.7 to 111.3 | 0.3 | 1.7 | 4.1 | 7.1 | 11.1 | 3.7 |
| 113.9 to 116.4 | 0.1 | 0.9 | 2.1 | 3.4 | 5.7 | 1.9 |
| 116.4 to 119.0 | 0.3 | 1.7 | 4.1 | 7.0 | 11.3 | 4.0 |
| 119.0 to 121.6 | 0.1 | 0.7 | 1.8 | 3.3 | 4.9 | 1.8 |

These are the peaks of the mean spectrum at 20 K. A peak is a bin, 1.29 meV wide, that stands over three combined standard errors above the dip between it and any higher one. The search starts after the first bin that lies wholly above 0.1 THz, and at most the ten highest are listed.

| Energy (meV) | THz | S (fm² per meV and atom) | Standard error of S over ten batches of directions |
| --- | --- | --- | --- |
| 3.2 | 0.78 | 0.3415 | ±0.0027 |
| 16.2 | 3.91 | 0.0592 | ±0.0007 |
| 23.9 | 5.79 | 0.0331 | ±0.0005 |
| 27.8 | 6.73 | 0.0295 | ±0.0006 |
| 33.0 | 7.98 | 0.0209 | ±0.0003 |
| 48.5 | 11.73 | 0.0262 | ±0.0004 |
| 51.1 | 12.36 | 0.0298 | ±0.0004 |
| 75.7 | 18.30 | 0.0185 | ±0.0001 |
| 80.9 | 19.55 | 0.0174 | ±0.0002 |
| 108.0 | 26.12 | 0.0123 | ±0.0002 |

### Limits

As a test, six supercells were drawn from the harmonic phonons' own distribution of displacements, with zero-point motion. This is the rms force that the harmonic constants miss in them, as a share of the whole, at the first of 100, 300 and 600 K where it passes 40%. The test's supercell is smaller than the phonons', and has harmonic constants of its own. A large share need not shift an element's mean frequency much.

| T (K) | All atoms of ordering F2-1 | B | Al | S | Se | Ag |
| --- | --- | --- | --- | --- | --- | --- |
| 300 | 33% | 23% | 25% | 29% | 34% | 59% |
| 600 | 67% | 29% | 32% | 34% | 81% | 88% |

| T (K) | All atoms of ordering F2-37 | S | Se | Al | Ag | B |
| --- | --- | --- | --- | --- | --- | --- |
| 300 | 32% | 29% | 32% | 22% | 55% | 23% |
| 600 | 75% | 39% | 53% | 31% | 94% | 30% |

The bars cover the sampling alone. Incoherent scattering, absorption, scattering by several phonons and the modes' widths are left out, as is which Q and E an instrument can reach. In ordering F2-1 67% of the rms force at 600 K isn't harmonic, so its values at that temperature and above are rough. For Ag in ordering F2-1 59% of the rms force isn't harmonic at 300 K, so that element's motion is rough from there. In ordering F2-37 75% of the rms force at 600 K isn't harmonic, so its values at that temperature and above are rough. For Ag in ordering F2-37 55% of the rms force isn't harmonic at 300 K, so that element's motion is rough from there. No separate long-range electric term is added to the phonons, so the splitting of longitudinal from transverse optical modes is missing at Γ and rough near it. Neutrons are strongly absorbed by natural B, and that absorption is left out.

## Powder patterns and thermal motion of polymorph F2

DFT here is VASP in r²SCAN+rVV10.

The phonons here are calculated in the learned interatomic potential that was used for the structure search.

A powder pattern is how a laboratory would recognise the phase. The lines' places follow from the cell by Bragg's law, λ = 2d sin θ, and their strengths from the structure factor F = Σ f·exp(−2π² g·U·g)·exp(2πi g·r), summed over the atoms. Here g is the reciprocal vector of length 1/d, r an atom's place, U its tensor of mean square displacements, and f its scattering strength. For X-rays f starts at the atomic number and falls with sin θ/λ, and for neutrons it's a fixed length, which doesn't grow with the atomic number. Both come from standard tables for neutral, natural atoms. The wavelength is set to λ = 1.5406 Å (copper Kα₁) throughout.

Polymorph F2 is an ensemble of orderings. Patterns were simulated for ordering F2-1 (P1, 60 atoms) and ordering F2-37 (P1, 60 atoms), which stand for 94% and 6% of its weight at 300 K, each for itself and for any uncalculated orderings that are assigned to it. The drawn pattern is their sum with those weights. Each is a periodic ordering, so disorder within a crystal isn't included.

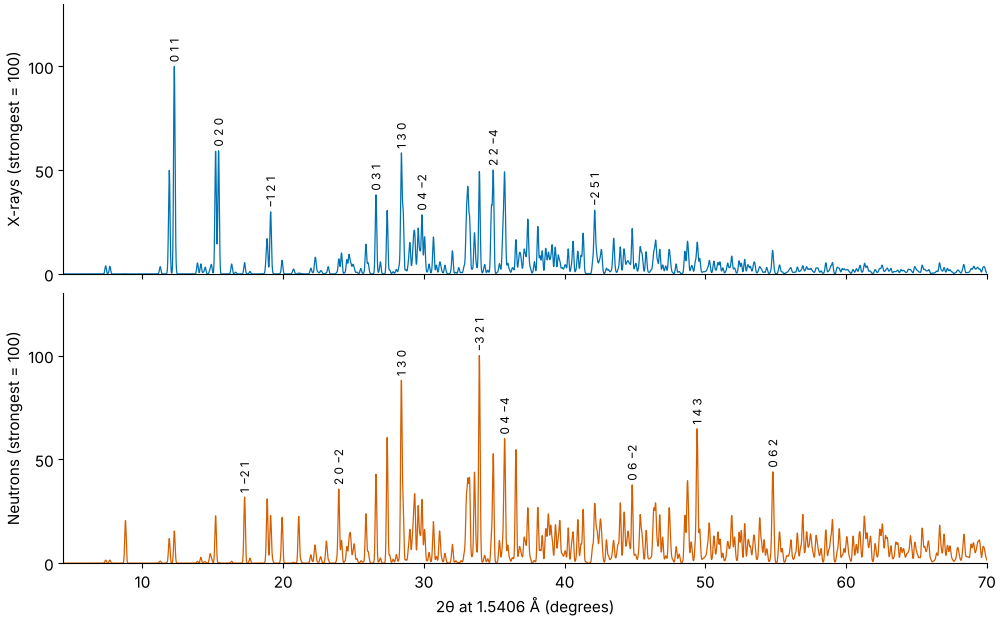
The calculated powder pattern of ordering F2-1 and ordering F2-37, added by their weights as separate crystallites, for X-rays (top) and neutrons (bottom). Lines are given a full width of 0.12°, and some strong peaks are labelled, in the conventional cell of ordering F2-1, by the reflection that adds the most at their top.

### Ordering F2-1

DFT's static cell, in P1, has a = 8.226, b = 12.324 and c = 12.729 Å, with α = 106.2°, β = 99.9° and γ = 101.4°. The thermal strain comes from the learned potential's phonons in twelve strained cells. To first order it is the elastic compliance times Σ E·γ/V, where E is a mode's energy with its zero-point part, γ its Grüneisen tensor and V the volume. At 300 K that gives 0.15%, 0.33% and 0.67% along a, b and c. The cell then has a = 8.238, b = 12.365 and c = 12.814 Å, with α = 106.0°, β = 99.9° and γ = 101.2°, which is 1.3% larger in volume. The fractional coordinates are left as DFT's.

#### Thermal motion

An atom of mass m has U = Σ E·e·e*/(m·ω²), averaged over the mesh's wave vectors and summed over the branches, where E is a mode's energy with its zero-point part and e the atom's part of its eigenvector. These come from the learned potential's harmonic phonons, on a mesh of 8×6×6. A finite mesh misses a little of the longest waves' motion. At 300 K the distinct sites have the following, in Å², with B = 8π²U for the mean.

| Element and Wyckoff letter | x | y | z | Least U | Middle | Greatest | Mean U | B |
| --- | --- | --- | --- | --- | --- | --- | --- | --- |
| B a | 0.8149 | 0.0065 | 0.8749 | 0.0083 | 0.0111 | 0.0135 | 0.0109 | 0.86 |
| B a | 0.0491 | 0.0766 | 0.7282 | 0.0097 | 0.0125 | 0.0157 | 0.0126 | 1.00 |
| B a | 0.0312 | 0.4849 | 0.4942 | 0.0076 | 0.0103 | 0.0146 | 0.0108 | 0.85 |
| B a | 0.6634 | 0.0034 | 0.2321 | 0.0107 | 0.0123 | 0.0226 | 0.0152 | 1.20 |
| B a | 0.7054 | 0.5772 | 0.4435 | 0.0083 | 0.0099 | 0.0134 | 0.0105 | 0.83 |
| B a | 0.3147 | 0.5099 | 0.3683 | 0.0074 | 0.0102 | 0.0136 | 0.0104 | 0.82 |
| B a | 0.5414 | 0.5790 | 0.2205 | 0.0083 | 0.0108 | 0.0142 | 0.0111 | 0.88 |
| B a | 0.5223 | 0.9902 | 0.0028 | 0.0089 | 0.0107 | 0.0150 | 0.0115 | 0.91 |
| B a | 0.1532 | 0.5086 | 0.7247 | 0.0108 | 0.0126 | 0.0191 | 0.0142 | 1.12 |
| B a | 0.2016 | 0.0854 | 0.9528 | 0.0086 | 0.0112 | 0.0132 | 0.0110 | 0.87 |
| Al a | 0.3134 | 0.0738 | 0.5447 | 0.0128 | 0.0133 | 0.0164 | 0.0142 | 1.12 |
| Al a | 0.7777 | 0.5810 | 0.0209 | 0.0104 | 0.0131 | 0.0159 | 0.0131 | 1.04 |
| S a | 0.3237 | 0.0089 | 0.0390 | 0.0081 | 0.0101 | 0.0181 | 0.0121 | 0.95 |
| S a | 0.6222 | 0.9096 | 0.0858 | 0.0093 | 0.0174 | 0.0250 | 0.0172 | 1.36 |
| S a | 0.0966 | 0.1364 | 0.6190 | 0.0093 | 0.0130 | 0.0523 | 0.0249 | 1.96 |
| S a | 0.6826 | 0.9346 | 0.3382 | 0.0099 | 0.0223 | 0.0269 | 0.0197 | 1.55 |
| S a | 0.1890 | 0.0092 | 0.7978 | 0.0090 | 0.0111 | 0.0186 | 0.0129 | 1.02 |
| S a | 0.5941 | 0.0312 | 0.8907 | 0.0072 | 0.0106 | 0.0185 | 0.0121 | 0.95 |
| S a | 0.8500 | 0.0905 | 0.7665 | 0.0094 | 0.0102 | 0.0241 | 0.0146 | 1.15 |
| S a | 0.4991 | 0.5665 | 0.4983 | 0.0073 | 0.0098 | 0.0155 | 0.0109 | 0.86 |
| S a | 0.8222 | 0.4886 | 0.5195 | 0.0069 | 0.0091 | 0.0180 | 0.0113 | 0.90 |
| S a | 0.1417 | 0.4117 | 0.5794 | 0.0086 | 0.0123 | 0.0226 | 0.0145 | 1.15 |
| S a | 0.5579 | 0.6248 | 0.1005 | 0.0078 | 0.0115 | 0.0391 | 0.0195 | 1.54 |
| S a | 0.1254 | 0.4383 | 0.8278 | 0.0107 | 0.0196 | 0.0260 | 0.0187 | 1.48 |
| S a | 0.6912 | 0.5138 | 0.2853 | 0.0087 | 0.0098 | 0.0196 | 0.0127 | 1.00 |
| S a | 0.0987 | 0.5362 | 0.3869 | 0.0064 | 0.0101 | 0.0213 | 0.0126 | 0.99 |
| S a | 0.3531 | 0.6036 | 0.2706 | 0.0076 | 0.0102 | 0.0162 | 0.0114 | 0.90 |
| S a | 0.9945 | 0.0817 | 0.0079 | 0.0077 | 0.0116 | 0.0158 | 0.0117 | 0.93 |
| Se a | 0.3949 | 0.9157 | 0.5912 | 0.0131 | 0.0213 | 0.0260 | 0.0201 | 1.59 |
| Se a | 0.7796 | 0.8293 | 0.8255 | 0.0108 | 0.0162 | 0.0185 | 0.0152 | 1.20 |
| Se a | 0.2122 | 0.0199 | 0.3469 | 0.0146 | 0.0203 | 0.0238 | 0.0196 | 1.55 |
| Se a | 0.7241 | 0.1780 | 0.2821 | 0.0137 | 0.0162 | 0.0234 | 0.0177 | 1.40 |
| Se a | 0.5748 | 0.2290 | 0.6095 | 0.0126 | 0.0131 | 0.0279 | 0.0179 | 1.41 |
| Se a | 0.8333 | 0.7529 | 0.4844 | 0.0106 | 0.0122 | 0.0249 | 0.0159 | 1.26 |
| Se a | 0.8770 | 0.4154 | 0.0376 | 0.0107 | 0.0143 | 0.0275 | 0.0175 | 1.38 |
| Se a | 0.2639 | 0.3320 | 0.2871 | 0.0117 | 0.0143 | 0.0212 | 0.0158 | 1.25 |
| Se a | 0.6272 | 0.5476 | 0.8333 | 0.0109 | 0.0164 | 0.0219 | 0.0164 | 1.29 |
| Se a | 0.2428 | 0.6809 | 0.7682 | 0.0133 | 0.0163 | 0.0287 | 0.0194 | 1.54 |
| Se a | 0.0360 | 0.7310 | 0.1155 | 0.0128 | 0.0139 | 0.0148 | 0.0139 | 1.09 |
| Se a | 0.3234 | 0.2618 | 0.9817 | 0.0113 | 0.0123 | 0.0206 | 0.0147 | 1.16 |
| Ag a | 0.7063 | 0.9110 | 0.5893 | 0.0153 | 0.0387 | 0.0732 | 0.0424 | 3.35 |
| Ag a | 0.7904 | 0.1242 | 0.5065 | 0.0244 | 0.0384 | 0.0590 | 0.0406 | 3.21 |
| Ag a | 0.0462 | 0.1802 | 0.3501 | 0.0215 | 0.0341 | 0.0793 | 0.0450 | 3.55 |
| Ag a | 0.4983 | 0.7330 | 0.6687 | 0.0190 | 0.0226 | 0.0460 | 0.0292 | 2.31 |
| Ag a | 0.9496 | 0.9187 | 0.0968 | 0.0155 | 0.0210 | 0.1024 | 0.0463 | 3.66 |
| Ag a | 0.3961 | 0.8308 | 0.3690 | 0.0216 | 0.0306 | 0.0758 | 0.0427 | 3.37 |
| Ag a | 0.0023 | 0.7869 | 0.6990 | 0.0195 | 0.0321 | 0.0385 | 0.0300 | 2.37 |
| Ag a | 0.9458 | 0.8354 | 0.3207 | 0.0224 | 0.0383 | 0.0471 | 0.0359 | 2.84 |
| Ag a | 0.4712 | 0.2296 | 0.3903 | 0.0197 | 0.0345 | 0.0514 | 0.0352 | 2.78 |
| Ag a | 0.8773 | 0.5385 | 0.7390 | 0.0123 | 0.0295 | 0.0777 | 0.0398 | 3.15 |
| Ag a | 0.1942 | 0.4190 | 0.0933 | 0.0174 | 0.0210 | 0.0397 | 0.0260 | 2.06 |
| Ag a | 0.2458 | 0.6189 | 0.0052 | 0.0205 | 0.0243 | 0.0505 | 0.0318 | 2.51 |
| Ag a | 0.1422 | 0.7478 | 0.4867 | 0.0151 | 0.0268 | 0.0747 | 0.0389 | 3.07 |
| Ag a | 0.9220 | 0.2585 | 0.1529 | 0.0173 | 0.0331 | 0.0519 | 0.0341 | 2.69 |
| Ag a | 0.4620 | 0.4075 | 0.5929 | 0.0156 | 0.0287 | 0.0603 | 0.0349 | 2.76 |
| Ag a | 0.6239 | 0.2420 | 0.9671 | 0.0140 | 0.0221 | 0.0501 | 0.0287 | 2.27 |
| Ag a | 0.5336 | 0.2951 | 0.1850 | 0.0202 | 0.0272 | 0.0429 | 0.0301 | 2.38 |
| Ag a | 0.4288 | 0.3477 | 0.8246 | 0.0179 | 0.0475 | 0.0649 | 0.0434 | 3.43 |
| Ag a | 0.0849 | 0.7788 | 0.9262 | 0.0166 | 0.0246 | 0.0842 | 0.0418 | 3.30 |
| Ag a | 0.8064 | 0.3205 | 0.8101 | 0.0211 | 0.0340 | 0.1230 | 0.0594 | 4.69 |

| T (K) | Mean U of B | Mean U of Al | Mean U of S | Mean U of Se | Mean U of Ag |
| --- | --- | --- | --- | --- | --- |
| 0 | 0.0036 | 0.0029 | 0.0028 | 0.0022 | 0.0031 |
| 100 | 0.0056 | 0.0055 | 0.0058 | 0.0061 | 0.0129 |
| 200 | 0.0086 | 0.0095 | 0.0102 | 0.0115 | 0.0253 |
| 300 | 0.0118 | 0.0136 | 0.0148 | 0.0170 | 0.0378 |
| 400 | 0.0152 | 0.0179 | 0.0195 | 0.0226 | 0.0503 |
| 600 | 0.0221 | 0.0266 | 0.0290 | 0.0338 | 0.0754 |
| 900 | 0.0327 | 0.0396 | 0.0433 | 0.0506 | 0.1131 |

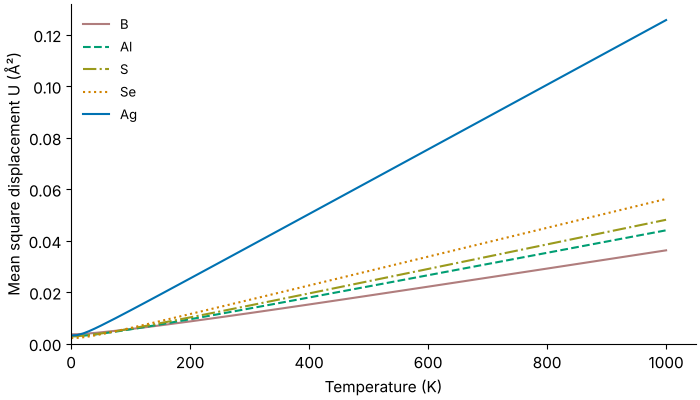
The harmonic mean square displacement along one direction in ordering F2-1, averaged over directions and over each element's atoms. What remains at 0 K is zero-point motion.

#### The strongest X-ray line, worked through

For 0 1 1, d = 7.2112 Å, so 2θ = 12.26° and sin θ/λ = 0.0693 per Å. Each element's sum is over its atoms in the calculated cell of 60, and holds their phases and thermal factors.

| Element | f (electrons) | Sum, real part | Imaginary part |
| --- | --- | --- | --- |
| B | 4.50 | 6.216 | −1.080 |
| Al | 12.01 | −1.529 | −1.268 |
| S | 15.05 | 9.042 | −3.095 |
| Se | 32.68 | −5.315 | 1.041 |
| Ag | 45.41 | −4.813 | 4.350 |

Adding f times each sum gives |F| = 296.7 electrons. The line's strength is |F|² times the number of equivalent reflections, 2, times the Lorentz and polarisation factor (1 + cos²2θ)/(sin²θ·cos θ) = 172.3. Neutrons have the same form without the factor 1 + cos²2θ.

#### Lines

From 2θ = 3.1° to 70°, 631 distinct reflections reach 1% of the strongest for X-rays or for neutrons. These are the 150 strongest. Reflections that overlap are listed apart.

| h k l | d (Å) | 2θ (°) | Equivalents | X-ray F (electrons) | X-ray strength (strongest = 100) | Neutron F (fm) | Neutron strength (strongest = 100) |
| --- | --- | --- | --- | --- | --- | --- | --- |
| 0 1 −1 | 10.0477 | 8.79 | 2 | 6.0 | 0.1 | 18.6 | 23.0 |
| 1 0 −1 | 7.4249 | 11.91 | 2 | 177.4 | 37.9 | 16.0 | 9.4 |
| 1 −1 0 | 7.4225 | 11.91 | 2 | 95.9 | 11.1 | 10.6 | 4.1 |
| 0 1 1 | 7.2112 | 12.26 | 2 | 296.7 | 100.0 | 23.1 | 18.5 |
| 1 1 0 | 5.8239 | 15.20 | 2 | 281.8 | 58.3 | 34.5 | 26.9 |
| 0 2 0 | 5.7448 | 15.41 | 2 | 284.3 | 57.7 | 3.7 | 0.3 |
| 1 1 −2 | 5.1341 | 17.26 | 2 | 79.3 | 3.6 | 30.1 | 15.9 |
| 1 −2 1 | 5.1317 | 17.27 | 2 | 55.6 | 1.7 | 35.3 | 21.9 |
| −1 1 2 | 4.7007 | 18.86 | 2 | 180.5 | 15.4 | 49.3 | 36.0 |
| −1 2 1 | 4.6408 | 19.11 | 2 | 234.5 | 25.3 | 40.8 | 24.1 |
| 1 2 −1 | 4.4523 | 19.93 | 2 | 125.9 | 6.7 | 44.6 | 26.5 |
| 0 1 −3 | 4.2062 | 21.10 | 2 | 32.3 | 0.4 | 47.9 | 27.3 |
| −2 1 1 | 3.9944 | 22.24 | 2 | 90.6 | 2.8 | 26.1 | 7.3 |
| 1 −3 0 | 3.8513 | 23.08 | 2 | 34.8 | 0.4 | 35.2 | 12.4 |
| 2 0 −2 | 3.7124 | 23.95 | 2 | 116.9 | 3.9 | 61.5 | 35.3 |
| 2 −2 0 | 3.7112 | 23.96 | 2 | 108.2 | 3.4 | 29.1 | 7.9 |
| 2 −1 1 | 3.6827 | 24.15 | 2 | 190.3 | 10.2 | 38.0 | 13.2 |
| 2 1 −1 | 3.6270 | 24.52 | 2 | 159.6 | 7.0 | 32.8 | 9.6 |
| 1 1 2 | 3.6044 | 24.68 | 2 | 106.5 | 3.1 | 31.4 | 8.7 |
| 1 −3 2 | 3.5897 | 24.78 | 2 | 107.4 | 3.1 | 32.4 | 9.2 |
| 1 2 1 | 3.5514 | 25.05 | 2 | 83.3 | 1.8 | 33.6 | 9.6 |
| 0 1 3 | 3.4401 | 25.88 | 2 | 244.1 | 14.5 | 59.9 | 28.8 |
| 0 3 1 | 3.3491 | 26.59 | 2 | 374.7 | 32.4 | 79.7 | 48.4 |
| 1 0 3 | 3.2536 | 27.39 | 2 | 379.9 | 31.2 | 101.1 | 73.6 |
| 1 3 0 | 3.1401 | 28.40 | 2 | 522.2 | 54.7 | 121.9 | 100.0 |
| 2 1 −3 | 3.1273 | 28.52 | 2 | 192.8 | 7.4 | 42.3 | 12.0 |
| 2 −2 2 | 3.1264 | 28.53 | 2 | 247.6 | 12.2 | 43.2 | 12.4 |
| 2 1 1 | 3.0755 | 29.01 | 2 | 253.4 | 12.3 | 49.4 | 15.8 |
| 2 2 −2 | 3.0589 | 29.17 | 2 | 146.3 | 4.1 | 40.9 | 10.7 |
| −2 1 3 | 3.0491 | 29.27 | 2 | 251.0 | 11.8 | 50.2 | 16.0 |
| 1 −4 1 | 3.0399 | 29.36 | 2 | 293.4 | 16.1 | 74.7 | 35.3 |
| −2 3 1 | 3.0160 | 29.60 | 2 | 337.7 | 20.9 | 71.3 | 31.7 |
| −1 2 3 | 3.0037 | 29.72 | 2 | 223.4 | 9.1 | 47.1 | 13.7 |
| 0 4 −2 | 2.9898 | 29.86 | 2 | 284.0 | 14.5 | 52.5 | 16.9 |
| 0 0 4 | 2.9896 | 29.86 | 2 | 267.8 | 12.9 | 53.5 | 17.5 |
| −1 3 2 | 2.9725 | 30.04 | 2 | 253.3 | 11.4 | 42.2 | 10.8 |
| 2 0 2 | 2.9706 | 30.06 | 2 | 188.2 | 6.3 | 36.6 | 8.1 |
| 2 2 0 | 2.9119 | 30.68 | 2 | 326.0 | 18.1 | 64.4 | 24.1 |
| 0 4 0 | 2.8724 | 31.11 | 2 | 122.5 | 2.5 | 51.5 | 15.0 |
| −1 1 4 | 2.7918 | 32.03 | 2 | 234.9 | 8.5 | 36.2 | 7.0 |
| 2 0 −4 | 2.7107 | 33.02 | 2 | 399.9 | 23.2 | 74.9 | 28.5 |
| 1 3 −4 | 2.7020 | 33.13 | 2 | 368.6 | 19.6 | 67.3 | 22.8 |
| 1 −4 3 | 2.7012 | 33.14 | 2 | 290.5 | 12.1 | 57.1 | 16.4 |
| 3 0 −1 | 2.6930 | 33.24 | 2 | 365.1 | 19.1 | 86.2 | 37.1 |
| 2 −1 3 | 2.6657 | 33.59 | 2 | 329.3 | 15.1 | 93.2 | 42.7 |
| −3 1 2 | 2.6400 | 33.93 | 2 | 183.0 | 4.6 | 67.5 | 21.9 |
| −3 2 1 | 2.6397 | 33.93 | 2 | 411.2 | 23.1 | 103.4 | 51.5 |
| 1 −3 4 | 2.6377 | 33.96 | 2 | 362.4 | 17.9 | 92.6 | 41.3 |
| 2 −3 3 | 2.5761 | 34.80 | 2 | 454.4 | 26.7 | 46.9 | 10.1 |
| 2 2 −4 | 2.5670 | 34.92 | 2 | 425.7 | 23.3 | 77.1 | 27.1 |
| 1 4 −3 | 2.5666 | 34.93 | 2 | 339.3 | 14.8 | 66.6 | 20.2 |
| 2 −4 2 | 2.5659 | 34.94 | 2 | 300.5 | 11.6 | 58.8 | 15.8 |
| 3 −2 1 | 2.5364 | 35.36 | 2 | 166.6 | 3.5 | 44.3 | 8.8 |
| 2 3 −3 | 2.5195 | 35.61 | 2 | 374.5 | 17.3 | 45.1 | 9.0 |
| 0 4 −4 | 2.5119 | 35.72 | 2 | 473.0 | 27.3 | 89.5 | 35.1 |
| 3 1 −2 | 2.5092 | 35.76 | 2 | 167.4 | 3.4 | 65.6 | 18.8 |
| 0 1 −5 | 2.5072 | 35.79 | 2 | 365.8 | 16.3 | 66.5 | 19.3 |
| 1 2 −5 | 2.4954 | 35.96 | 2 | 200.5 | 4.8 | 48.4 | 10.2 |
| 1 0 −5 | 2.4575 | 36.53 | 2 | 372.9 | 16.2 | 124.3 | 65.0 |
| 3 −3 1 | 2.4137 | 37.22 | 2 | 260.2 | 7.6 | 48.7 | 9.6 |
| 0 3 −5 | 2.4038 | 37.38 | 2 | 405.5 | 18.2 | 76.2 | 23.4 |
| 0 2 4 | 2.3604 | 38.09 | 2 | 467.3 | 23.2 | 91.3 | 32.5 |
| 0 5 −3 | 2.3416 | 38.41 | 2 | 259.7 | 7.0 | 50.8 | 9.9 |
| 2 1 −5 | 2.3286 | 38.64 | 2 | 295.7 | 9.0 | 58.8 | 13.1 |
| 2 2 2 | 2.3254 | 38.69 | 2 | 217.3 | 4.8 | 48.4 | 8.9 |
| 3 −1 2 | 2.3189 | 38.80 | 2 | 115.8 | 1.4 | 48.5 | 8.9 |
| 0 4 2 | 2.3158 | 38.86 | 2 | 293.3 | 8.7 | 75.6 | 21.5 |
| 2 −2 4 | 2.3066 | 39.02 | 2 | 182.4 | 3.3 | 67.4 | 16.9 |
| 1 −2 5 | 2.3009 | 39.12 | 2 | 219.4 | 4.8 | 46.7 | 8.1 |
| 1 4 1 | 2.2891 | 39.33 | 2 | 307.9 | 9.4 | 57.6 | 12.2 |
| 2 1 3 | 2.2859 | 39.39 | 2 | 89.7 | 0.8 | 49.8 | 9.1 |
| 3 2 −1 | 2.2771 | 39.54 | 2 | 295.4 | 8.5 | 56.3 | 11.6 |
| 3 −3 2 | 2.2708 | 39.66 | 2 | 243.5 | 5.8 | 80.8 | 23.7 |
| 3 2 −3 | 2.2384 | 40.26 | 2 | 338.5 | 10.8 | 72.1 | 18.3 |
| 2 4 −2 | 2.2262 | 40.49 | 2 | 171.9 | 2.7 | 49.7 | 8.6 |
| 3 1 −4 | 2.2204 | 40.60 | 2 | 347.1 | 11.1 | 58.3 | 11.8 |
| −3 1 4 | 2.2025 | 40.94 | 2 | 325.6 | 9.6 | 83.4 | 23.8 |
| −2 1 5 | 2.1906 | 41.18 | 2 | 274.1 | 6.7 | 49.7 | 8.4 |
| −3 4 1 | 2.1835 | 41.31 | 2 | 463.5 | 19.0 | 94.6 | 30.2 |
| 2 0 4 | 2.1436 | 42.12 | 2 | 341.0 | 9.9 | 57.5 | 10.8 |
| −2 5 1 | 2.1428 | 42.14 | 2 | 487.9 | 20.2 | 78.7 | 20.1 |
| 2 −4 4 | 2.1374 | 42.25 | 2 | 304.0 | 7.8 | 58.1 | 10.9 |
| 0 5 1 | 2.1336 | 42.33 | 2 | 200.7 | 3.4 | 61.1 | 12.1 |
| 1 −4 5 | 2.1232 | 42.54 | 2 | 209.7 | 3.6 | 71.7 | 16.4 |
| 0 2 −6 | 2.1031 | 42.97 | 2 | 148.9 | 1.8 | 62.6 | 12.3 |
| −1 2 5 | 2.0798 | 43.48 | 2 | 377.7 | 11.3 | 49.7 | 7.6 |
| −4 1 1 | 2.0582 | 43.96 | 2 | 383.2 | 11.3 | 103.1 | 32.1 |
| 3 1 2 | 2.0471 | 44.21 | 2 | 332.4 | 8.4 | 64.2 | 12.3 |
| 1 −6 1 | 2.0453 | 44.25 | 2 | 152.9 | 1.8 | 59.1 | 10.4 |
| −1 5 2 | 2.0341 | 44.51 | 2 | 174.6 | 2.3 | 51.0 | 7.7 |
| 3 2 1 | 2.0325 | 44.54 | 2 | 189.4 | 2.7 | 51.4 | 7.8 |
| 0 6 −2 | 2.0215 | 44.80 | 2 | 484.9 | 17.4 | 113.1 | 37.4 |
| 3 −5 0 | 1.9978 | 45.36 | 2 | 245.6 | 4.3 | 66.4 | 12.6 |
| −4 2 2 | 1.9972 | 45.37 | 2 | 330.2 | 7.8 | 69.1 | 13.7 |
| 3 0 3 | 1.9804 | 45.78 | 2 | 318.2 | 7.1 | 55.1 | 8.5 |
| −4 1 3 | 1.9590 | 46.31 | 2 | 106.7 | 0.8 | 60.6 | 10.1 |
| 0 4 −6 | 1.9573 | 46.35 | 2 | 263.8 | 4.8 | 58.9 | 9.6 |
| 3 2 −5 | 1.9528 | 46.47 | 2 | 294.1 | 5.9 | 69.3 | 13.2 |
| 3 −5 2 | 1.9519 | 46.49 | 2 | 321.8 | 7.0 | 67.2 | 12.4 |
| 2 −1 5 | 1.9475 | 46.60 | 2 | 257.2 | 4.5 | 53.3 | 7.8 |
| 3 3 0 | 1.9413 | 46.76 | 2 | 395.4 | 10.5 | 95.7 | 24.9 |
| 4 −1 1 | 1.9335 | 46.96 | 2 | 192.4 | 2.5 | 64.9 | 11.4 |
| −3 4 3 | 1.9160 | 47.41 | 2 | 145.4 | 1.4 | 53.0 | 7.4 |
| 0 6 −4 | 1.9150 | 47.44 | 2 | 266.9 | 4.6 | 66.7 | 11.8 |
| −1 6 1 | 1.8738 | 48.55 | 2 | 345.4 | 7.3 | 80.9 | 16.7 |
| 1 6 −3 | 1.8677 | 48.71 | 2 | 427.0 | 11.1 | 115.1 | 33.5 |
| −3 2 5 | 1.8650 | 48.79 | 2 | 312.4 | 5.9 | 83.4 | 17.6 |
| 1 3 4 | 1.8581 | 48.98 | 2 | 149.3 | 1.3 | 59.2 | 8.8 |
| 1 4 3 | 1.8434 | 49.40 | 2 | 338.5 | 6.8 | 137.1 | 46.5 |
| −3 5 2 | 1.8424 | 49.43 | 2 | 268.1 | 4.2 | 92.8 | 21.3 |
| 4 −2 2 | 1.8414 | 49.46 | 2 | 288.2 | 4.9 | 78.2 | 15.1 |
| 3 4 −3 | 1.8365 | 49.60 | 2 | 316.3 | 5.9 | 77.9 | 14.9 |
| 4 2 −2 | 1.8135 | 50.27 | 2 | 219.0 | 2.7 | 72.8 | 12.7 |
| 2 2 4 | 1.8022 | 50.61 | 2 | 234.3 | 3.1 | 59.7 | 8.5 |
| 3 −6 1 | 1.7926 | 50.90 | 2 | 275.7 | 4.2 | 79.1 | 14.7 |
| −2 2 6 | 1.7701 | 51.59 | 2 | 265.2 | 3.8 | 58.3 | 7.8 |
| 2 1 −7 | 1.7608 | 51.89 | 2 | 288.1 | 4.4 | 86.0 | 16.8 |
| −3 1 6 | 1.7548 | 52.08 | 2 | 191.3 | 1.9 | 73.0 | 12.1 |
| 4 2 −4 | 1.7446 | 52.40 | 2 | 268.0 | 3.7 | 71.1 | 11.4 |
| 3 −5 4 | 1.7399 | 52.56 | 2 | 314.3 | 5.1 | 90.6 | 18.3 |
| 2 1 5 | 1.7330 | 52.78 | 2 | 276.0 | 3.9 | 58.1 | 7.5 |
| −2 6 2 | 1.7324 | 52.80 | 2 | 225.1 | 2.6 | 74.8 | 12.4 |
| 0 2 6 | 1.7201 | 53.21 | 2 | 244.4 | 3.0 | 61.6 | 8.3 |
| 0 7 −1 | 1.7012 | 53.85 | 2 | 152.6 | 1.1 | 79.0 | 13.4 |
| −4 5 1 | 1.7004 | 53.87 | 2 | 198.7 | 1.9 | 74.6 | 11.9 |
| 1 −7 4 | 1.6916 | 54.18 | 2 | 136.8 | 0.9 | 79.2 | 13.3 |
| 0 6 2 | 1.6745 | 54.78 | 2 | 420.4 | 8.3 | 114.9 | 27.6 |
| 2 6 −2 | 1.6730 | 54.83 | 2 | 153.4 | 1.1 | 81.9 | 14.0 |
| 1 6 1 | 1.6598 | 55.30 | 2 | 195.3 | 1.7 | 59.9 | 7.4 |
| −1 3 6 | 1.6384 | 56.09 | 2 | 219.2 | 2.1 | 71.6 | 10.3 |
| 3 5 −4 | 1.6264 | 56.54 | 2 | 250.2 | 2.7 | 83.5 | 13.8 |
| 0 7 −5 | 1.6163 | 56.93 | 2 | 223.6 | 2.1 | 107.3 | 22.6 |
| −2 7 1 | 1.6090 | 57.21 | 2 | 193.7 | 1.6 | 80.7 | 12.7 |
| 0 2 −8 | 1.5748 | 58.57 | 2 | 308.2 | 3.8 | 77.9 | 11.4 |
| 4 2 −6 | 1.5636 | 59.03 | 2 | 280.7 | 3.1 | 103.3 | 19.8 |
| 2 −3 7 | 1.5519 | 59.52 | 2 | 233.2 | 2.1 | 99.1 | 18.0 |
| 5 −4 1 | 1.5290 | 60.50 | 2 | 145.7 | 0.8 | 78.8 | 11.1 |
| 1 6 −7 | 1.5178 | 61.00 | 2 | 265.7 | 2.6 | 69.6 | 8.6 |
| 1 −6 7 | 1.5120 | 61.26 | 2 | 142.7 | 0.7 | 73.1 | 9.4 |
| 0 8 −2 | 1.5107 | 61.31 | 2 | 302.3 | 3.3 | 65.2 | 7.4 |
| 1 −3 8 | 1.5011 | 61.75 | 2 | 119.8 | 0.5 | 82.7 | 11.9 |
| 1 7 −6 | 1.4867 | 62.41 | 2 | 190.2 | 1.3 | 76.6 | 10.0 |
| 1 5 −8 | 1.4838 | 62.55 | 2 | 247.3 | 2.1 | 74.9 | 9.6 |
| 5 −1 2 | 1.4827 | 62.60 | 2 | 194.1 | 1.3 | 80.5 | 11.0 |
| 4 1 −7 | 1.4785 | 62.80 | 2 | 155.8 | 0.8 | 84.6 | 12.1 |
| 1 5 4 | 1.4753 | 62.95 | 2 | 182.6 | 1.1 | 68.2 | 7.9 |
| 1 −1 8 | 1.4600 | 63.69 | 2 | 193.3 | 1.2 | 73.0 | 8.8 |
| 0 5 5 | 1.4422 | 64.57 | 2 | 226.8 | 1.7 | 93.2 | 14.1 |
| 3 −8 3 | 1.4258 | 65.40 | 2 | 304.1 | 2.9 | 100.2 | 16.0 |
| 0 3 −9 | 1.4021 | 66.65 | 2 | 221.6 | 1.5 | 82.2 | 10.5 |

### Ordering F2-37

DFT's static cell, in P1, has a = 8.267, b = 12.315 and c = 12.712 Å, with α = 106.5°, β = 99.8° and γ = 101.3°. The thermal strain comes from the learned potential's phonons in twelve strained cells. To first order it is the elastic compliance times Σ E·γ/V, where E is a mode's energy with its zero-point part, γ its Grüneisen tensor and V the volume. At 300 K that gives 0.35%, 0.78% and 0.16% along a, b and c. The cell then has a = 8.295, b = 12.411 and c = 12.733 Å, with α = 106.3°, β = 100.0° and γ = 101.3°, which is 1.3% larger in volume. The fractional coordinates are left as DFT's.

#### Thermal motion

An atom of mass m has U = Σ E·e·e*/(m·ω²), averaged over the mesh's wave vectors and summed over the branches, where E is a mode's energy with its zero-point part and e the atom's part of its eigenvector. These come from the learned potential's harmonic phonons, on a mesh of 8×6×6. A finite mesh misses a little of the longest waves' motion. At 300 K the distinct sites have the following, in Å², with B = 8π²U for the mean.

| Element and Wyckoff letter | x | y | z | Least U | Middle | Greatest | Mean U | B |
| --- | --- | --- | --- | --- | --- | --- | --- | --- |
| S a | 0.3286 | 0.0119 | 0.0390 | 0.0080 | 0.0102 | 0.0190 | 0.0124 | 0.98 |
| Se a | 0.3883 | 0.9124 | 0.5913 | 0.0133 | 0.0191 | 0.0218 | 0.0181 | 1.43 |
| Se a | 0.7823 | 0.8268 | 0.8230 | 0.0110 | 0.0155 | 0.0190 | 0.0152 | 1.20 |
| Se a | 0.2101 | 0.0164 | 0.3463 | 0.0144 | 0.0210 | 0.0230 | 0.0194 | 1.54 |
| Se a | 0.7243 | 0.1787 | 0.2899 | 0.0125 | 0.0164 | 0.0225 | 0.0171 | 1.35 |
| S a | 0.6240 | 0.9110 | 0.0857 | 0.0094 | 0.0174 | 0.0260 | 0.0176 | 1.39 |
| S a | 0.0972 | 0.1374 | 0.6197 | 0.0093 | 0.0132 | 0.0538 | 0.0254 | 2.01 |
| Al a | 0.3114 | 0.0717 | 0.5446 | 0.0128 | 0.0137 | 0.0164 | 0.0143 | 1.13 |
| Ag a | 0.6945 | 0.9063 | 0.5863 | 0.0149 | 0.0317 | 0.0780 | 0.0416 | 3.28 |
| Ag a | 0.7926 | 0.1224 | 0.5087 | 0.0252 | 0.0379 | 0.0663 | 0.0432 | 3.41 |
| Ag a | 0.0489 | 0.1795 | 0.3445 | 0.0233 | 0.0309 | 0.0733 | 0.0425 | 3.35 |
| B a | 0.8090 | 0.0028 | 0.8704 | 0.0083 | 0.0112 | 0.0134 | 0.0110 | 0.87 |
| Ag a | 0.4884 | 0.7295 | 0.6789 | 0.0178 | 0.0285 | 0.0503 | 0.0322 | 2.54 |
| B a | 0.0489 | 0.0759 | 0.7273 | 0.0095 | 0.0126 | 0.0159 | 0.0127 | 1.00 |
| Ag a | 0.9522 | 0.9157 | 0.0971 | 0.0155 | 0.0227 | 0.1181 | 0.0521 | 4.12 |
| Se a | 0.5716 | 0.2271 | 0.6077 | 0.0127 | 0.0131 | 0.0321 | 0.0193 | 1.52 |
| S a | 0.6818 | 0.9334 | 0.3380 | 0.0095 | 0.0215 | 0.0265 | 0.0192 | 1.51 |
| Se a | 0.8337 | 0.7538 | 0.4866 | 0.0108 | 0.0116 | 0.0252 | 0.0159 | 1.25 |
| S a | 0.1889 | 0.0089 | 0.7967 | 0.0090 | 0.0111 | 0.0198 | 0.0133 | 1.05 |
| S a | 0.5890 | 0.0256 | 0.8851 | 0.0072 | 0.0106 | 0.0182 | 0.0120 | 0.95 |
| S a | 0.8478 | 0.0866 | 0.7629 | 0.0091 | 0.0103 | 0.0205 | 0.0133 | 1.05 |
| S a | 0.4996 | 0.5682 | 0.4997 | 0.0073 | 0.0099 | 0.0162 | 0.0112 | 0.88 |
| Ag a | 0.3970 | 0.8307 | 0.3688 | 0.0198 | 0.0294 | 0.0675 | 0.0389 | 3.07 |
| Ag a | 0.0052 | 0.7825 | 0.6998 | 0.0205 | 0.0321 | 0.0442 | 0.0323 | 2.55 |
| B a | 0.0326 | 0.4872 | 0.4949 | 0.0077 | 0.0105 | 0.0146 | 0.0109 | 0.86 |
| Ag a | 0.9395 | 0.8354 | 0.3189 | 0.0231 | 0.0378 | 0.0437 | 0.0349 | 2.75 |
| B a | 0.6635 | 0.0036 | 0.2330 | 0.0104 | 0.0122 | 0.0233 | 0.0153 | 1.21 |
| Ag a | 0.4606 | 0.2280 | 0.3895 | 0.0208 | 0.0342 | 0.0520 | 0.0356 | 2.81 |
| Ag a | 0.8689 | 0.5310 | 0.7382 | 0.0130 | 0.0276 | 0.0488 | 0.0298 | 2.35 |
| B a | 0.7052 | 0.5783 | 0.4450 | 0.0083 | 0.0099 | 0.0138 | 0.0106 | 0.84 |
| S a | 0.8242 | 0.4904 | 0.5206 | 0.0070 | 0.0090 | 0.0183 | 0.0115 | 0.90 |
| Se a | 0.8772 | 0.4141 | 0.0339 | 0.0104 | 0.0141 | 0.0234 | 0.0160 | 1.26 |
| Se a | 0.2657 | 0.3321 | 0.2842 | 0.0121 | 0.0176 | 0.0188 | 0.0161 | 1.27 |
| Se a | 0.6218 | 0.5483 | 0.8336 | 0.0109 | 0.0158 | 0.0208 | 0.0158 | 1.25 |
| S a | 0.2343 | 0.6798 | 0.7638 | 0.0141 | 0.0158 | 0.0268 | 0.0189 | 1.50 |
| S a | 0.1455 | 0.4183 | 0.5826 | 0.0088 | 0.0124 | 0.0234 | 0.0149 | 1.17 |
| S a | 0.5644 | 0.6288 | 0.1043 | 0.0078 | 0.0117 | 0.0398 | 0.0197 | 1.56 |
| Al a | 0.7775 | 0.5804 | 0.0193 | 0.0104 | 0.0129 | 0.0153 | 0.0129 | 1.02 |
| Ag a | 0.1923 | 0.4170 | 0.0925 | 0.0171 | 0.0219 | 0.0445 | 0.0278 | 2.20 |
| Ag a | 0.2551 | 0.6197 | 0.0110 | 0.0202 | 0.0252 | 0.0458 | 0.0304 | 2.40 |
| Ag a | 0.1367 | 0.7470 | 0.4782 | 0.0145 | 0.0281 | 0.0609 | 0.0345 | 2.73 |
| B a | 0.3166 | 0.5099 | 0.3687 | 0.0076 | 0.0103 | 0.0139 | 0.0106 | 0.84 |
| Ag a | 0.9058 | 0.2739 | 0.1649 | 0.0152 | 0.0347 | 0.0678 | 0.0392 | 3.10 |
| B a | 0.5441 | 0.5798 | 0.2219 | 0.0083 | 0.0108 | 0.0143 | 0.0111 | 0.88 |
| Ag a | 0.4643 | 0.4094 | 0.5946 | 0.0162 | 0.0302 | 0.0518 | 0.0327 | 2.58 |
| Se a | 0.0366 | 0.7291 | 0.1135 | 0.0133 | 0.0143 | 0.0149 | 0.0142 | 1.12 |
| S a | 0.1217 | 0.4490 | 0.8288 | 0.0103 | 0.0186 | 0.0252 | 0.0180 | 1.42 |
| Se a | 0.3312 | 0.2652 | 0.9804 | 0.0116 | 0.0135 | 0.0230 | 0.0160 | 1.27 |
| S a | 0.6913 | 0.5136 | 0.2863 | 0.0088 | 0.0098 | 0.0203 | 0.0129 | 1.02 |
| S a | 0.0991 | 0.5347 | 0.3852 | 0.0065 | 0.0103 | 0.0224 | 0.0131 | 1.03 |
| S a | 0.3546 | 0.6029 | 0.2704 | 0.0077 | 0.0102 | 0.0159 | 0.0113 | 0.89 |
| Se a | 0.9942 | 0.0901 | 0.0164 | 0.0076 | 0.0113 | 0.0158 | 0.0116 | 0.91 |
| Ag a | 0.6276 | 0.2381 | 0.9642 | 0.0135 | 0.0238 | 0.0567 | 0.0313 | 2.48 |
| Ag a | 0.5395 | 0.2927 | 0.1846 | 0.0223 | 0.0253 | 0.0353 | 0.0276 | 2.18 |
| B a | 0.5241 | 0.9900 | 0.0015 | 0.0089 | 0.0107 | 0.0154 | 0.0116 | 0.92 |
| Ag a | 0.4380 | 0.3432 | 0.8208 | 0.0177 | 0.0582 | 0.0933 | 0.0564 | 4.45 |
| B a | 0.1566 | 0.5211 | 0.7272 | 0.0106 | 0.0122 | 0.0188 | 0.0139 | 1.09 |
| Ag a | 0.1010 | 0.7798 | 0.9275 | 0.0174 | 0.0279 | 0.0921 | 0.0458 | 3.62 |
| Ag a | 0.8090 | 0.3128 | 0.8065 | 0.0216 | 0.0305 | 0.0694 | 0.0405 | 3.20 |
| B a | 0.2111 | 0.0895 | 0.9522 | 0.0089 | 0.0116 | 0.0133 | 0.0113 | 0.89 |

| T (K) | Mean U of S | Mean U of Se | Mean U of Al | Mean U of Ag | Mean U of B |
| --- | --- | --- | --- | --- | --- |
| 0 | 0.0029 | 0.0021 | 0.0029 | 0.0031 | 0.0036 |
| 100 | 0.0060 | 0.0058 | 0.0055 | 0.0128 | 0.0057 |
| 200 | 0.0105 | 0.0110 | 0.0094 | 0.0251 | 0.0087 |
| 300 | 0.0153 | 0.0162 | 0.0136 | 0.0375 | 0.0119 |
| 400 | 0.0202 | 0.0215 | 0.0179 | 0.0499 | 0.0153 |
| 600 | 0.0300 | 0.0322 | 0.0265 | 0.0747 | 0.0222 |
| 900 | 0.0448 | 0.0482 | 0.0395 | 0.1121 | 0.0329 |

#### The strongest X-ray line, worked through

For 0 1 1, d = 7.1722 Å, so 2θ = 12.33° and sin θ/λ = 0.0697 per Å. Each element's sum is over its atoms in the calculated cell of 60, and holds their phases and thermal factors.

| Element | f (electrons) | Sum, real part | Imaginary part |
| --- | --- | --- | --- |
| S | 15.04 | 7.159 | −3.284 |
| Se | 32.66 | −3.691 | 1.363 |
| Al | 12.00 | −1.546 | −1.247 |
| Ag | 45.40 | −4.624 | 4.200 |
| B | 4.49 | 6.080 | −1.062 |

Adding f times each sum gives |F| = 270.9 electrons. The line's strength is |F|² times the number of equivalent reflections, 2, times the Lorentz and polarisation factor (1 + cos²2θ)/(sin²θ·cos θ) = 170.4. Neutrons have the same form without the factor 1 + cos²2θ.

#### Lines

From 2θ = 3.1° to 70°, 668 distinct reflections reach 1% of the strongest for X-rays or for neutrons. These are the 150 strongest. Reflections that overlap are listed apart.

| h k l | d (Å) | 2θ (°) | Equivalents | X-ray F (electrons) | X-ray strength (strongest = 100) | Neutron F (fm) | Neutron strength (strongest = 100) |
| --- | --- | --- | --- | --- | --- | --- | --- |
| 0 1 0 | 11.5088 | 7.68 | 2 | 49.5 | 8.7 | 9.5 | 8.1 |
| 0 1 −1 | 10.0546 | 8.79 | 2 | 9.7 | 0.3 | 21.5 | 31.6 |
| 1 −1 0 | 7.4698 | 11.84 | 2 | 96.1 | 13.7 | 14.9 | 8.4 |
| 1 0 −1 | 7.4594 | 11.85 | 2 | 204.0 | 61.4 | 24.0 | 21.7 |
| 0 1 1 | 7.1722 | 12.33 | 2 | 270.9 | 100.0 | 19.0 | 12.6 |
| 1 1 0 | 5.8425 | 15.15 | 2 | 262.9 | 61.9 | 29.5 | 20.2 |
| 0 2 0 | 5.7544 | 15.39 | 2 | 272.9 | 64.7 | 8.0 | 1.4 |
| 1 −2 1 | 5.1533 | 17.19 | 2 | 69.9 | 3.4 | 33.8 | 20.7 |
| 1 1 −2 | 5.1431 | 17.23 | 2 | 85.0 | 5.0 | 22.2 | 8.9 |
| −1 1 2 | 4.6866 | 18.92 | 2 | 174.2 | 17.2 | 45.5 | 31.1 |
| 0 1 2 | 4.6849 | 18.93 | 2 | 121.7 | 8.4 | 15.2 | 3.4 |
| −1 2 1 | 4.6451 | 19.09 | 2 | 220.2 | 27.1 | 35.6 | 18.7 |
| 1 2 −1 | 4.4723 | 19.84 | 2 | 99.3 | 5.1 | 40.6 | 22.6 |
| 0 1 −3 | 4.1786 | 21.25 | 2 | 31.9 | 0.5 | 45.4 | 24.7 |
| 1 −3 0 | 3.8649 | 22.99 | 2 | 86.8 | 2.9 | 47.0 | 22.7 |
| 2 0 −2 | 3.7297 | 23.84 | 2 | 116.9 | 4.8 | 60.1 | 34.6 |
| 2 −1 1 | 3.6972 | 24.05 | 2 | 201.9 | 14.1 | 32.7 | 10.1 |
| 2 1 −1 | 3.6492 | 24.37 | 2 | 174.7 | 10.2 | 40.1 | 14.7 |
| 1 −3 2 | 3.5997 | 24.71 | 2 | 107.6 | 3.8 | 32.8 | 9.6 |
| 0 2 2 | 3.5861 | 24.81 | 2 | 178.8 | 10.3 | 17.8 | 2.8 |
| 1 2 1 | 3.5467 | 25.09 | 2 | 78.9 | 2.0 | 31.6 | 8.7 |
| 0 1 3 | 3.4117 | 26.10 | 2 | 245.4 | 17.5 | 59.6 | 28.6 |
| 0 3 1 | 3.3447 | 26.63 | 2 | 353.3 | 34.8 | 76.3 | 45.2 |
| 1 3 −2 | 3.3244 | 26.80 | 2 | 192.0 | 10.1 | 28.3 | 6.1 |
| 1 0 3 | 3.2324 | 27.57 | 2 | 383.7 | 38.1 | 102.3 | 75.9 |
| 1 3 0 | 3.1455 | 28.35 | 2 | 526.0 | 67.5 | 120.6 | 100.0 |
| 2 −3 1 | 3.1425 | 28.38 | 2 | 210.3 | 10.8 | 38.9 | 10.4 |
| 2 1 −3 | 3.1363 | 28.44 | 2 | 179.3 | 7.8 | 36.3 | 9.0 |
| 2 −2 2 | 3.1332 | 28.46 | 2 | 255.8 | 15.8 | 46.2 | 14.6 |
| 2 1 1 | 3.0794 | 28.97 | 2 | 252.0 | 14.8 | 49.6 | 16.3 |
| 2 2 −2 | 3.0753 | 29.01 | 2 | 147.5 | 5.1 | 41.3 | 11.2 |
| 1 −4 1 | 3.0524 | 29.23 | 2 | 267.4 | 16.3 | 69.3 | 31.1 |
| −2 1 3 | 3.0491 | 29.27 | 2 | 283.4 | 18.3 | 55.2 | 19.7 |
| −2 3 1 | 3.0276 | 29.48 | 2 | 332.9 | 24.9 | 70.6 | 31.8 |
| 0 4 −2 | 3.0006 | 29.75 | 2 | 300.2 | 19.8 | 57.1 | 20.5 |
| −1 2 3 | 2.9885 | 29.87 | 2 | 241.4 | 12.7 | 52.7 | 17.3 |
| −1 3 2 | 2.9663 | 30.10 | 2 | 249.8 | 13.4 | 42.5 | 11.1 |
| 0 0 4 | 2.9636 | 30.13 | 2 | 263.8 | 14.9 | 56.3 | 19.5 |
| 2 2 0 | 2.9212 | 30.58 | 2 | 306.7 | 19.5 | 65.9 | 25.9 |
| 0 4 0 | 2.8772 | 31.06 | 2 | 143.9 | 4.2 | 56.5 | 18.5 |
| −1 1 4 | 2.7728 | 32.26 | 2 | 226.0 | 9.4 | 30.2 | 4.9 |
| 3 0 −1 | 2.7113 | 33.01 | 2 | 373.6 | 24.6 | 88.3 | 40.3 |
| 2 0 −4 | 2.7070 | 33.07 | 2 | 330.8 | 19.2 | 57.8 | 17.2 |
| 1 −4 3 | 2.7069 | 33.07 | 2 | 265.9 | 12.4 | 53.4 | 14.7 |
| 1 3 −4 | 2.7035 | 33.11 | 2 | 350.0 | 21.4 | 64.6 | 21.5 |
| 2 −1 3 | 2.6598 | 33.67 | 2 | 310.6 | 16.3 | 89.2 | 39.6 |
| −3 2 1 | 2.6569 | 33.71 | 2 | 414.6 | 28.9 | 103.1 | 52.8 |
| −3 1 2 | 2.6555 | 33.73 | 2 | 228.6 | 8.8 | 71.4 | 25.3 |
| 1 4 −1 | 2.6498 | 33.80 | 2 | 141.8 | 3.4 | 44.1 | 9.6 |
| 1 −3 4 | 2.6323 | 34.03 | 2 | 352.2 | 20.4 | 89.6 | 39.2 |
| 2 −3 3 | 2.5789 | 34.76 | 2 | 416.2 | 27.2 | 41.3 | 8.0 |
| 2 −4 2 | 2.5767 | 34.79 | 2 | 275.4 | 11.9 | 50.7 | 12.0 |
| 1 4 −3 | 2.5756 | 34.80 | 2 | 334.0 | 17.5 | 66.3 | 20.6 |
| 2 2 −4 | 2.5715 | 34.86 | 2 | 380.5 | 22.6 | 72.6 | 24.6 |
| 2 3 −3 | 2.5305 | 35.44 | 2 | 340.6 | 17.5 | 40.5 | 7.4 |
| 3 1 −2 | 2.5251 | 35.52 | 2 | 139.1 | 2.9 | 64.1 | 18.6 |
| 0 4 −4 | 2.5137 | 35.69 | 2 | 503.3 | 37.6 | 98.8 | 43.7 |
| 0 1 −5 | 2.4878 | 36.07 | 2 | 391.4 | 22.2 | 72.3 | 22.9 |
| 1 2 −5 | 2.4863 | 36.10 | 2 | 256.2 | 9.5 | 53.6 | 12.6 |
| 1 0 −5 | 2.4402 | 36.80 | 2 | 288.7 | 11.6 | 105.3 | 46.9 |
| 3 1 0 | 2.4315 | 36.94 | 2 | 257.5 | 9.1 | 48.7 | 9.9 |
| 0 5 −2 | 2.4291 | 36.98 | 2 | 251.9 | 8.7 | 51.4 | 11.1 |
| 3 −3 1 | 2.4275 | 37.00 | 2 | 272.0 | 10.1 | 52.8 | 11.7 |
| 0 3 −5 | 2.3957 | 37.51 | 2 | 416.2 | 23.0 | 79.0 | 25.5 |
| 1 −5 0 | 2.3811 | 37.75 | 2 | 252.2 | 8.3 | 6.9 | 0.2 |
| 0 5 −3 | 2.3493 | 38.28 | 2 | 246.9 | 7.8 | 46.0 | 8.3 |
| 0 2 4 | 2.3424 | 38.40 | 2 | 461.1 | 26.9 | 93.0 | 33.9 |
| 2 1 −5 | 2.3240 | 38.71 | 2 | 265.4 | 8.7 | 53.3 | 11.0 |
| 2 2 2 | 2.3215 | 38.76 | 2 | 242.1 | 7.3 | 53.4 | 11.0 |
| −3 2 3 | 2.3158 | 38.86 | 2 | 223.3 | 6.1 | 45.8 | 8.0 |
| 0 4 2 | 2.3097 | 38.96 | 2 | 287.1 | 10.1 | 73.3 | 20.5 |
| 2 −2 4 | 2.3004 | 39.13 | 2 | 137.2 | 2.3 | 56.2 | 11.9 |
| 3 2 −1 | 2.2893 | 39.33 | 2 | 304.5 | 11.1 | 48.3 | 8.7 |
| 1 4 1 | 2.2880 | 39.35 | 2 | 274.4 | 9.0 | 49.0 | 9.0 |
| 1 −2 5 | 2.2878 | 39.35 | 2 | 229.5 | 6.3 | 50.1 | 9.4 |
| 3 −3 2 | 2.2802 | 39.49 | 2 | 256.2 | 7.8 | 78.0 | 22.7 |
| 2 1 3 | 2.2778 | 39.53 | 2 | 120.2 | 1.7 | 58.9 | 12.9 |
| 3 2 −3 | 2.2506 | 40.03 | 2 | 343.3 | 13.6 | 71.4 | 18.5 |
| 3 1 −4 | 2.2279 | 40.45 | 2 | 340.0 | 13.0 | 55.6 | 11.0 |
| −3 1 4 | 2.2057 | 40.88 | 2 | 369.2 | 15.0 | 90.1 | 28.4 |
| −3 4 1 | 2.1943 | 41.10 | 2 | 409.7 | 18.2 | 79.8 | 22.1 |
| −2 1 5 | 2.1814 | 41.36 | 2 | 305.7 | 10.0 | 58.3 | 11.7 |
| −2 5 1 | 2.1482 | 42.03 | 2 | 500.4 | 25.9 | 77.6 | 20.1 |
| 2 −4 4 | 2.1387 | 42.22 | 2 | 289.6 | 8.6 | 56.7 | 10.6 |
| 2 0 4 | 2.1334 | 42.33 | 2 | 322.1 | 10.6 | 53.7 | 9.5 |
| 0 5 1 | 2.1333 | 42.33 | 2 | 193.8 | 3.8 | 52.2 | 9.0 |
| 1 −4 5 | 2.1198 | 42.62 | 2 | 206.5 | 4.3 | 71.8 | 16.7 |
| 1 1 −6 | 2.1054 | 42.92 | 2 | 313.1 | 9.7 | 39.9 | 5.1 |
| 0 2 −6 | 2.0893 | 43.27 | 2 | 98.1 | 0.9 | 50.8 | 8.2 |
| 3 3 −2 | 2.0750 | 43.58 | 2 | 151.5 | 2.2 | 50.7 | 8.0 |
| −4 1 1 | 2.0725 | 43.64 | 2 | 314.0 | 9.4 | 87.3 | 23.8 |
| −1 2 5 | 2.0650 | 43.80 | 2 | 325.4 | 10.0 | 38.4 | 4.6 |
| 1 −6 1 | 2.0524 | 44.09 | 2 | 163.2 | 2.5 | 64.3 | 12.7 |
| 3 1 2 | 2.0482 | 44.18 | 2 | 358.8 | 11.9 | 69.2 | 14.6 |
| 4 −2 0 | 2.0343 | 44.50 | 2 | 233.3 | 4.9 | 53.6 | 8.6 |
| 0 6 −2 | 2.0287 | 44.63 | 2 | 485.2 | 21.3 | 109.2 | 35.7 |
| −4 2 2 | 2.0097 | 45.07 | 2 | 312.6 | 8.6 | 70.2 | 14.5 |
| 3 −5 0 | 2.0082 | 45.11 | 2 | 230.1 | 4.7 | 65.8 | 12.8 |
| −4 1 3 | 1.9700 | 46.04 | 2 | 95.9 | 0.8 | 58.5 | 9.7 |
| 2 0 −6 | 1.9688 | 46.06 | 2 | 203.9 | 3.5 | 54.7 | 8.5 |
| 3 −5 2 | 1.9615 | 46.25 | 2 | 372.7 | 11.6 | 75.2 | 15.9 |
| 3 2 −5 | 1.9575 | 46.35 | 2 | 298.9 | 7.4 | 73.5 | 15.2 |
| 0 4 −6 | 1.9522 | 46.48 | 2 | 239.6 | 4.7 | 53.6 | 8.0 |
| 3 3 0 | 1.9475 | 46.60 | 2 | 381.6 | 11.9 | 86.6 | 20.9 |
| 4 −1 1 | 1.9430 | 46.71 | 2 | 182.6 | 2.7 | 63.8 | 11.3 |
| 0 6 −4 | 1.9207 | 47.29 | 2 | 252.1 | 5.0 | 63.1 | 10.8 |
| −1 6 1 | 1.8755 | 48.50 | 2 | 319.9 | 7.7 | 76.4 | 15.2 |
| 1 6 −3 | 1.8749 | 48.52 | 2 | 404.4 | 12.2 | 110.0 | 31.4 |
| −3 2 5 | 1.8627 | 48.85 | 2 | 286.5 | 6.0 | 78.9 | 16.0 |
| 4 −2 2 | 1.8486 | 49.25 | 2 | 333.2 | 8.0 | 86.4 | 18.9 |
| −3 5 2 | 1.8475 | 49.28 | 2 | 252.6 | 4.6 | 91.1 | 21.0 |
| 1 3 4 | 1.8473 | 49.29 | 2 | 150.6 | 1.6 | 61.3 | 9.5 |
| 3 4 −3 | 1.8459 | 49.33 | 2 | 324.0 | 7.6 | 77.0 | 15.0 |
| 1 4 3 | 1.8363 | 49.60 | 2 | 331.1 | 7.8 | 137.5 | 47.3 |
| 4 2 −2 | 1.8246 | 49.94 | 2 | 248.1 | 4.3 | 82.8 | 17.0 |
| 2 3 3 | 1.8121 | 50.31 | 2 | 162.6 | 1.8 | 59.9 | 8.8 |
| 3 −6 1 | 1.8018 | 50.62 | 2 | 309.0 | 6.5 | 84.5 | 17.3 |
| −2 2 6 | 1.7603 | 51.90 | 2 | 308.7 | 6.1 | 64.3 | 9.6 |
| 4 2 −4 | 1.7540 | 52.10 | 2 | 280.9 | 5.0 | 73.7 | 12.5 |
| 2 1 −7 | 1.7526 | 52.15 | 2 | 301.0 | 5.7 | 91.5 | 19.3 |
| −3 1 6 | 1.7509 | 52.20 | 2 | 160.6 | 1.6 | 69.0 | 10.9 |
| 3 −5 4 | 1.7440 | 52.42 | 2 | 329.9 | 6.8 | 95.9 | 21.0 |
| −2 6 2 | 1.7336 | 52.76 | 2 | 196.6 | 2.4 | 64.9 | 9.5 |
| 2 1 5 | 1.7227 | 53.12 | 2 | 305.1 | 5.7 | 65.4 | 9.6 |
| −4 5 1 | 1.7096 | 53.56 | 2 | 202.5 | 2.4 | 79.0 | 13.8 |
| 0 7 −1 | 1.7059 | 53.69 | 2 | 146.0 | 1.3 | 76.2 | 12.8 |
| 0 2 6 | 1.7058 | 53.69 | 2 | 270.5 | 4.3 | 69.6 | 10.7 |
| 1 −7 4 | 1.6971 | 53.99 | 2 | 167.1 | 1.6 | 85.6 | 16.0 |
| 2 6 −2 | 1.6792 | 54.61 | 2 | 119.3 | 0.8 | 69.3 | 10.3 |
| 0 6 2 | 1.6724 | 54.85 | 2 | 407.7 | 9.4 | 115.8 | 28.5 |
| 1 6 1 | 1.6599 | 55.30 | 2 | 213.3 | 2.5 | 66.4 | 9.2 |
| 3 5 −4 | 1.6340 | 56.25 | 2 | 259.3 | 3.6 | 87.1 | 15.5 |
| −1 3 6 | 1.6269 | 56.52 | 2 | 201.0 | 2.1 | 67.8 | 9.3 |
| 0 7 −5 | 1.6206 | 56.76 | 2 | 206.4 | 2.2 | 98.0 | 19.3 |
| −2 7 1 | 1.6123 | 57.08 | 2 | 195.6 | 2.0 | 75.5 | 11.4 |
| 4 2 −6 | 1.5682 | 58.84 | 2 | 318.8 | 4.9 | 112.9 | 24.3 |
| 0 2 −8 | 1.5632 | 59.05 | 2 | 296.6 | 4.2 | 74.5 | 10.5 |
| 2 −3 7 | 1.5443 | 59.84 | 2 | 240.6 | 2.7 | 99.0 | 18.2 |
| 5 −4 1 | 1.5383 | 60.10 | 2 | 183.8 | 1.6 | 91.1 | 15.3 |
| 0 8 −2 | 1.5157 | 61.09 | 2 | 310.1 | 4.3 | 68.5 | 8.4 |
| 1 −3 8 | 1.4917 | 62.18 | 2 | 143.1 | 0.9 | 88.2 | 13.6 |
| 1 7 −6 | 1.4903 | 62.25 | 2 | 184.1 | 1.4 | 76.9 | 10.3 |
| 5 −1 2 | 1.4882 | 62.34 | 2 | 231.0 | 2.3 | 90.5 | 14.3 |
| 4 1 −7 | 1.4795 | 62.75 | 2 | 153.3 | 1.0 | 80.5 | 11.2 |
| 0 5 5 | 1.4344 | 64.96 | 2 | 222.4 | 1.9 | 88.9 | 13.0 |
| 3 −8 3 | 1.4322 | 65.07 | 2 | 302.9 | 3.5 | 94.6 | 14.7 |
| 4 3 −7 | 1.4201 | 65.70 | 2 | 157.5 | 0.9 | 72.5 | 8.5 |
| 0 3 −9 | 1.3929 | 67.15 | 2 | 223.9 | 1.8 | 82.2 | 10.6 |
| 3 −4 7 | 1.3850 | 67.59 | 2 | 229.2 | 1.9 | 71.8 | 8.0 |
| −5 4 5 | 1.3461 | 69.81 | 2 | 277.8 | 2.6 | 78.0 | 9.1 |

### Limits

As a test, six supercells were drawn from the harmonic phonons' own distribution of displacements, with zero-point motion. This is the rms force that the harmonic constants miss in them, as a share of the whole, at the first of 100, 300 and 600 K where it passes 40%. The test's supercell is smaller than the phonons', and has harmonic constants of its own. A large share need not shift an element's mean frequency much.

| T (K) | All atoms of ordering F2-1 | B | Al | S | Se | Ag |
| --- | --- | --- | --- | --- | --- | --- |
| 300 | 33% | 23% | 25% | 29% | 34% | 59% |
| 600 | 67% | 29% | 32% | 34% | 81% | 88% |

| T (K) | All atoms of ordering F2-37 | S | Se | Al | Ag | B |
| --- | --- | --- | --- | --- | --- | --- |
| 300 | 32% | 29% | 32% | 22% | 55% | 23% |
| 600 | 75% | 39% | 53% | 31% | 94% | 30% |

Texture, absorption, anomalous scattering and diffuse scattering are left out. Each ordering is periodic, so lines that come only from its order would be weaker, broader or absent in a disordered sample. Neutrons are strongly absorbed by natural B, and that absorption is left out. In ordering F2-1 67% of the rms force at 600 K isn't harmonic, so its values at that temperature and above are rough. For Ag in ordering F2-1 59% of the rms force isn't harmonic at 300 K, so that element's motion is rough from there. In ordering F2-37 75% of the rms force at 600 K isn't harmonic, so its values at that temperature and above are rough. For Ag in ordering F2-37 55% of the rms force isn't harmonic at 300 K, so that element's motion is rough from there. No separate long-range electric term is added to the phonons, so the splitting of longitudinal from transverse optical modes is missing at Γ and rough near it.

## Local structure and the atoms' vibrations of polymorph F2

The phonons here are calculated in the learned interatomic potential that was used for the structure search.

Total scattering and X-ray absorption fine structure see distances between atoms, blurred by vibration. Neighbours tend to move together, so the blur is less than their separate motions would give. For two atoms joined by the unit vector d, the mean square relative displacement is σ² = d·U₁·d + d·U₂·d − 2⟨(d·u₁)(d·u₂)⟩, where U is an atom's own mean square displacement and the last term is summed over all the phonons with their phases.

Polymorph F2 is an ensemble of orderings. This covers ordering F2-1 (P1, 60 atoms) and ordering F2-37 (P1, 60 atoms), which stand for 94% and 6% of its weight at 300 K, each for itself and for any uncalculated orderings that are assigned to it.

### Ordering F2-1

The phonons are the learned potential's, from a supercell of 2040 atoms and a mesh of 8×6×6 wave vectors. Distances are those of its static structure, with no thermal expansion.

#### Near contacts

Each row is a set of contacts that symmetry makes equal, in the first shell of its two elements. Two elements are listed if their shortest distance is within 1.25 times the larger of their nearest-neighbour distances. A shell ends at the widest gap in their distances that begins within 1.35 times the shortest. σ² is in Å². The last column is the share of the two atoms' separate motion at 300 K that their moving together removes.

| Pair | Length (Å) | In the primitive cell | σ² at 20 K | σ² at 100 K | σ² at 200 K | σ² at 300 K | σ² at 450 K | σ² at 600 K | Correlation |
| --- | --- | --- | --- | --- | --- | --- | --- | --- | --- |
| B–S | 1.783 | 1 | 0.0025 | 0.0025 | 0.0026 | 0.0027 | 0.0030 | 0.0035 | 89% |
| B–S | 1.784 | 1 | 0.0024 | 0.0024 | 0.0025 | 0.0026 | 0.0029 | 0.0033 | 86% |
| B–S | 1.786 | 1 | 0.0025 | 0.0025 | 0.0026 | 0.0027 | 0.0031 | 0.0035 | 87% |
| B–S | 1.788 | 1 | 0.0024 | 0.0024 | 0.0025 | 0.0026 | 0.0029 | 0.0034 | 86% |
| B–S | 1.795 | 1 | 0.0025 | 0.0025 | 0.0025 | 0.0027 | 0.0030 | 0.0035 | 87% |
| B–S | 1.801 | 1 | 0.0025 | 0.0025 | 0.0025 | 0.0027 | 0.0030 | 0.0035 | 89% |
| B–S | 1.805 | 1 | 0.0025 | 0.0025 | 0.0026 | 0.0027 | 0.0031 | 0.0036 | 88% |
| B–S | 1.807 | 1 | 0.0026 | 0.0026 | 0.0026 | 0.0028 | 0.0031 | 0.0037 | 81% |
| B–S | 1.809 | 1 | 0.0026 | 0.0026 | 0.0027 | 0.0028 | 0.0033 | 0.0038 | 86% |
| B–S | 1.810 | 1 | 0.0026 | 0.0026 | 0.0027 | 0.0029 | 0.0033 | 0.0038 | 83% |
| B–S | 1.816 | 1 | 0.0026 | 0.0026 | 0.0027 | 0.0028 | 0.0032 | 0.0038 | 86% |
| B–S | 1.825 | 1 | 0.0026 | 0.0026 | 0.0027 | 0.0029 | 0.0033 | 0.0038 | 83% |
| B–S | 1.829 | 1 | 0.0027 | 0.0027 | 0.0028 | 0.0030 | 0.0035 | 0.0041 | 93% |
| B–S | 1.831 | 1 | 0.0026 | 0.0026 | 0.0027 | 0.0029 | 0.0033 | 0.0039 | 85% |
| B–S | 1.846 | 1 | 0.0027 | 0.0027 | 0.0028 | 0.0030 | 0.0034 | 0.0040 | 85% |
| B–S | 1.869 | 1 | 0.0030 | 0.0030 | 0.0031 | 0.0034 | 0.0040 | 0.0047 | 89% |
| B–S | 1.896 | 1 | 0.0030 | 0.0030 | 0.0031 | 0.0034 | 0.0040 | 0.0048 | 83% |
| B–S | 1.905 | 1 | 0.0031 | 0.0031 | 0.0032 | 0.0035 | 0.0042 | 0.0050 | 85% |
| B–S | 1.909 | 1 | 0.0032 | 0.0032 | 0.0033 | 0.0036 | 0.0043 | 0.0052 | 83% |
| B–S | 1.911 | 1 | 0.0031 | 0.0031 | 0.0032 | 0.0035 | 0.0041 | 0.0049 | 76% |
| B–S | 1.919 | 1 | 0.0032 | 0.0032 | 0.0033 | 0.0037 | 0.0044 | 0.0053 | 83% |
| B–S | 1.921 | 1 | 0.0032 | 0.0032 | 0.0034 | 0.0037 | 0.0044 | 0.0053 | 82% |
| B–S | 1.933 | 1 | 0.0033 | 0.0033 | 0.0035 | 0.0039 | 0.0047 | 0.0056 | 80% |
| B–S | 1.937 | 1 | 0.0033 | 0.0033 | 0.0035 | 0.0038 | 0.0046 | 0.0055 | 76% |
| B–S | 1.937 | 1 | 0.0033 | 0.0033 | 0.0035 | 0.0038 | 0.0046 | 0.0056 | 76% |
| B–S | 1.943 | 1 | 0.0034 | 0.0034 | 0.0036 | 0.0040 | 0.0048 | 0.0058 | 80% |
| B–S | 1.947 | 1 | 0.0034 | 0.0035 | 0.0036 | 0.0040 | 0.0049 | 0.0060 | 76% |
| B–S | 1.959 | 1 | 0.0035 | 0.0036 | 0.0038 | 0.0043 | 0.0053 | 0.0065 | 79% |
| B–Se | 1.976 | 1 | 0.0027 | 0.0027 | 0.0029 | 0.0033 | 0.0039 | 0.0048 | 91% |
| B–Se | 1.997 | 1 | 0.0028 | 0.0028 | 0.0030 | 0.0034 | 0.0041 | 0.0050 | 91% |
| B–Se | 2.040 | 1 | 0.0030 | 0.0031 | 0.0033 | 0.0037 | 0.0046 | 0.0056 | 84% |
| B–Se | 2.064 | 1 | 0.0032 | 0.0032 | 0.0035 | 0.0040 | 0.0050 | 0.0061 | 84% |
| B–Se | 2.071 | 1 | 0.0032 | 0.0033 | 0.0035 | 0.0040 | 0.0051 | 0.0062 | 84% |
| B–Se | 2.089 | 1 | 0.0033 | 0.0034 | 0.0037 | 0.0043 | 0.0054 | 0.0067 | 82% |
| Ag–B | 2.442 | 1 | 0.0055 | 0.0070 | 0.0100 | 0.0136 | 0.0193 | 0.0253 | 51% |
| Al–S | 2.298 | 1 | 0.0029 | 0.0030 | 0.0034 | 0.0042 | 0.0056 | 0.0071 | 79% |
| Al–S | 2.320 | 1 | 0.0030 | 0.0032 | 0.0038 | 0.0047 | 0.0064 | 0.0081 | 81% |
| Al–Se | 2.362 | 1 | 0.0024 | 0.0025 | 0.0030 | 0.0038 | 0.0051 | 0.0066 | 87% |
| Al–Se | 2.363 | 1 | 0.0024 | 0.0025 | 0.0029 | 0.0037 | 0.0050 | 0.0064 | 86% |
| Al–Se | 2.368 | 1 | 0.0024 | 0.0025 | 0.0031 | 0.0039 | 0.0053 | 0.0068 | 86% |
| Al–Se | 2.376 | 1 | 0.0024 | 0.0025 | 0.0030 | 0.0037 | 0.0050 | 0.0065 | 87% |
| Al–Se | 2.392 | 1 | 0.0025 | 0.0026 | 0.0032 | 0.0041 | 0.0056 | 0.0072 | 83% |
| Al–Se | 2.404 | 1 | 0.0026 | 0.0027 | 0.0032 | 0.0041 | 0.0057 | 0.0073 | 85% |
| Ag–S | 2.448 | 1 | 0.0027 | 0.0032 | 0.0046 | 0.0062 | 0.0089 | 0.0117 | 83% |
| Ag–S | 2.480 | 1 | 0.0030 | 0.0037 | 0.0055 | 0.0076 | 0.0110 | 0.0144 | 83% |
| Ag–S | 2.540 | 1 | 0.0031 | 0.0041 | 0.0062 | 0.0087 | 0.0126 | 0.0166 | 73% |
| Ag–S | 2.550 | 1 | 0.0032 | 0.0042 | 0.0064 | 0.0090 | 0.0130 | 0.0171 | 74% |
| Ag–S | 2.558 | 1 | 0.0034 | 0.0047 | 0.0073 | 0.0103 | 0.0150 | 0.0198 | 82% |
| Ag–S | 2.562 | 1 | 0.0034 | 0.0051 | 0.0084 | 0.0120 | 0.0176 | 0.0232 | 63% |
| Ag–S | 2.564 | 1 | 0.0034 | 0.0045 | 0.0070 | 0.0099 | 0.0144 | 0.0190 | 79% |
| Ag–S | 2.575 | 1 | 0.0038 | 0.0058 | 0.0095 | 0.0137 | 0.0201 | 0.0265 | 80% |
| Ag–S | 2.601 | 1 | 0.0038 | 0.0054 | 0.0087 | 0.0125 | 0.0183 | 0.0242 | 76% |
| Ag–S | 2.608 | 1 | 0.0037 | 0.0058 | 0.0097 | 0.0140 | 0.0205 | 0.0271 | 61% |
| Ag–S | 2.611 | 1 | 0.0041 | 0.0067 | 0.0114 | 0.0165 | 0.0242 | 0.0321 | 70% |
| Ag–S | 2.615 | 1 | 0.0038 | 0.0057 | 0.0093 | 0.0134 | 0.0196 | 0.0259 | 71% |
| Ag–S | 2.618 | 1 | 0.0038 | 0.0060 | 0.0100 | 0.0144 | 0.0211 | 0.0280 | 63% |
| Ag–S | 2.627 | 1 | 0.0040 | 0.0065 | 0.0111 | 0.0160 | 0.0236 | 0.0312 | 61% |
| Ag–S | 2.630 | 1 | 0.0043 | 0.0070 | 0.0121 | 0.0175 | 0.0258 | 0.0342 | 76% |
| Ag–S | 2.642 | 1 | 0.0040 | 0.0060 | 0.0099 | 0.0143 | 0.0210 | 0.0277 | 62% |
| Ag–S | 2.664 | 1 | 0.0046 | 0.0082 | 0.0144 | 0.0210 | 0.0310 | 0.0411 | 54% |
| Ag–S | 2.672 | 1 | 0.0045 | 0.0089 | 0.0159 | 0.0233 | 0.0345 | 0.0458 | 52% |
| Ag–S | 2.673 | 1 | 0.0047 | 0.0078 | 0.0134 | 0.0195 | 0.0288 | 0.0382 | 67% |
| Ag–S | 2.677 | 1 | 0.0046 | 0.0079 | 0.0138 | 0.0201 | 0.0297 | 0.0394 | 61% |
| Ag–S | 2.696 | 1 | 0.0044 | 0.0074 | 0.0128 | 0.0186 | 0.0274 | 0.0364 | 61% |
| Ag–S | 2.794 | 1 | 0.0072 | 0.0177 | 0.0332 | 0.0491 | 0.0733 | 0.0975 | 16% |
| Ag–S | 2.840 | 1 | 0.0091 | 0.0298 | 0.0577 | 0.0859 | 0.1284 | 0.1709 | 36% |
| Ag–S | 2.862 | 1 | 0.0080 | 0.0191 | 0.0360 | 0.0534 | 0.0796 | 0.1059 | 28% |
| Ag–S | 2.873 | 1 | 0.0090 | 0.0251 | 0.0481 | 0.0715 | 0.1067 | 0.1421 | 19% |
| Ag–Se | 2.474 | 1 | 0.0017 | 0.0020 | 0.0029 | 0.0040 | 0.0057 | 0.0075 | 91% |
| Ag–Se | 2.485 | 1 | 0.0018 | 0.0021 | 0.0031 | 0.0043 | 0.0062 | 0.0082 | 86% |
| Ag–Se | 2.531 | 1 | 0.0019 | 0.0025 | 0.0038 | 0.0053 | 0.0078 | 0.0102 | 81% |
| Ag–Se | 2.535 | 1 | 0.0020 | 0.0027 | 0.0042 | 0.0060 | 0.0087 | 0.0116 | 80% |
| Ag–Se | 2.540 | 1 | 0.0021 | 0.0029 | 0.0047 | 0.0067 | 0.0098 | 0.0130 | 82% |
| Ag–Se | 2.544 | 1 | 0.0020 | 0.0023 | 0.0035 | 0.0049 | 0.0071 | 0.0094 | 82% |
| Ag–Se | 2.551 | 1 | 0.0021 | 0.0026 | 0.0041 | 0.0059 | 0.0085 | 0.0113 | 81% |
| Ag–Se | 2.556 | 1 | 0.0022 | 0.0032 | 0.0053 | 0.0075 | 0.0111 | 0.0147 | 86% |
| Ag–Se | 2.569 | 1 | 0.0022 | 0.0030 | 0.0048 | 0.0068 | 0.0100 | 0.0132 | 78% |
| Ag–Se | 2.578 | 1 | 0.0022 | 0.0030 | 0.0048 | 0.0069 | 0.0101 | 0.0133 | 78% |
| Ag–Se | 2.586 | 1 | 0.0022 | 0.0030 | 0.0049 | 0.0069 | 0.0101 | 0.0134 | 77% |
| Ag–Se | 2.592 | 1 | 0.0023 | 0.0032 | 0.0052 | 0.0074 | 0.0109 | 0.0144 | 81% |
| Ag–Se | 2.600 | 1 | 0.0024 | 0.0033 | 0.0055 | 0.0079 | 0.0116 | 0.0153 | 85% |
| Ag–Se | 2.625 | 1 | 0.0026 | 0.0038 | 0.0064 | 0.0093 | 0.0137 | 0.0182 | 79% |
| Ag–Se | 2.644 | 1 | 0.0027 | 0.0040 | 0.0068 | 0.0098 | 0.0145 | 0.0192 | 76% |
| Ag–Se | 2.648 | 1 | 0.0026 | 0.0040 | 0.0067 | 0.0097 | 0.0144 | 0.0190 | 77% |
| Ag–Se | 2.658 | 1 | 0.0029 | 0.0045 | 0.0078 | 0.0113 | 0.0167 | 0.0221 | 69% |
| Ag–Se | 2.670 | 1 | 0.0028 | 0.0045 | 0.0077 | 0.0113 | 0.0167 | 0.0221 | 71% |
| Ag–Se | 2.671 | 1 | 0.0030 | 0.0048 | 0.0083 | 0.0122 | 0.0180 | 0.0239 | 80% |
| Ag–Se | 2.671 | 1 | 0.0027 | 0.0044 | 0.0076 | 0.0110 | 0.0162 | 0.0215 | 68% |
| Ag–Se | 2.680 | 1 | 0.0028 | 0.0042 | 0.0072 | 0.0104 | 0.0153 | 0.0203 | 80% |
| Ag–Se | 2.680 | 1 | 0.0030 | 0.0051 | 0.0090 | 0.0131 | 0.0194 | 0.0258 | 75% |
| Ag–Se | 2.685 | 1 | 0.0028 | 0.0046 | 0.0081 | 0.0117 | 0.0174 | 0.0230 | 69% |
| Ag–Se | 2.693 | 1 | 0.0029 | 0.0043 | 0.0074 | 0.0107 | 0.0158 | 0.0209 | 79% |
| Ag–Se | 2.693 | 1 | 0.0031 | 0.0054 | 0.0096 | 0.0140 | 0.0208 | 0.0276 | 66% |
| Ag–Se | 2.696 | 1 | 0.0031 | 0.0053 | 0.0094 | 0.0138 | 0.0204 | 0.0271 | 66% |
| Ag–Se | 2.698 | 1 | 0.0030 | 0.0051 | 0.0091 | 0.0132 | 0.0196 | 0.0260 | 67% |
| Ag–Se | 2.709 | 1 | 0.0033 | 0.0058 | 0.0103 | 0.0151 | 0.0224 | 0.0297 | 71% |
| Ag–Se | 2.711 | 1 | 0.0033 | 0.0056 | 0.0099 | 0.0145 | 0.0215 | 0.0286 | 71% |
| Ag–Se | 2.712 | 1 | 0.0030 | 0.0047 | 0.0081 | 0.0118 | 0.0175 | 0.0232 | 71% |
| Ag–Se | 2.714 | 1 | 0.0032 | 0.0056 | 0.0101 | 0.0147 | 0.0218 | 0.0290 | 64% |
| Ag–Se | 2.721 | 1 | 0.0033 | 0.0058 | 0.0104 | 0.0153 | 0.0227 | 0.0301 | 74% |
| Ag–Se | 2.722 | 1 | 0.0031 | 0.0053 | 0.0093 | 0.0136 | 0.0202 | 0.0268 | 56% |
| Ag–Se | 2.755 | 1 | 0.0035 | 0.0067 | 0.0122 | 0.0180 | 0.0267 | 0.0355 | 64% |
| Ag–Se | 2.755 | 1 | 0.0033 | 0.0060 | 0.0108 | 0.0159 | 0.0236 | 0.0314 | 55% |
| Ag–Se | 2.760 | 1 | 0.0034 | 0.0065 | 0.0119 | 0.0174 | 0.0259 | 0.0344 | 58% |
| Ag–Se | 2.773 | 1 | 0.0035 | 0.0068 | 0.0124 | 0.0183 | 0.0272 | 0.0362 | 60% |
| Ag–Se | 2.773 | 1 | 0.0036 | 0.0074 | 0.0135 | 0.0199 | 0.0296 | 0.0394 | 66% |
| Ag–Se | 2.804 | 1 | 0.0042 | 0.0090 | 0.0168 | 0.0248 | 0.0369 | 0.0491 | 60% |
| Ag–Se | 2.834 | 1 | 0.0049 | 0.0132 | 0.0251 | 0.0373 | 0.0558 | 0.0743 | 43% |
| Ag–Se | 2.846 | 1 | 0.0045 | 0.0100 | 0.0188 | 0.0279 | 0.0416 | 0.0554 | 39% |
| Ag–Se | 2.904 | 1 | 0.0056 | 0.0158 | 0.0304 | 0.0452 | 0.0675 | 0.0899 | 27% |
| Ag–Se | 2.912 | 1 | 0.0047 | 0.0116 | 0.0219 | 0.0325 | 0.0485 | 0.0645 | 40% |
| Ag–Se | 2.933 | 1 | 0.0051 | 0.0132 | 0.0251 | 0.0373 | 0.0558 | 0.0742 | 36% |
| Ag–Se | 3.002 | 1 | 0.0065 | 0.0194 | 0.0376 | 0.0560 | 0.0838 | 0.1116 | 24% |
| Ag–Se | 3.007 | 1 | 0.0069 | 0.0202 | 0.0392 | 0.0585 | 0.0874 | 0.1165 | 31% |
| Ag–Se | 3.082 | 1 | 0.0056 | 0.0158 | 0.0303 | 0.0452 | 0.0675 | 0.0899 | 21% |
| Ag–Se | 3.083 | 1 | 0.0049 | 0.0118 | 0.0223 | 0.0330 | 0.0493 | 0.0656 | 34% |
| Ag–Se | 3.153 | 1 | 0.0078 | 0.0257 | 0.0502 | 0.0750 | 0.1123 | 0.1496 | 22% |
| Ag–Ag | 2.857 | 1 | 0.0033 | 0.0062 | 0.0112 | 0.0166 | 0.0246 | 0.0327 | 68% |
| Ag–Ag | 2.869 | 1 | 0.0033 | 0.0059 | 0.0107 | 0.0158 | 0.0235 | 0.0312 | 68% |
| Ag–Ag | 2.905 | 1 | 0.0038 | 0.0084 | 0.0157 | 0.0232 | 0.0345 | 0.0460 | 54% |
| Ag–Ag | 2.929 | 1 | 0.0038 | 0.0079 | 0.0147 | 0.0217 | 0.0323 | 0.0430 | 69% |
| Ag–Ag | 2.935 | 1 | 0.0042 | 0.0088 | 0.0166 | 0.0246 | 0.0367 | 0.0488 | 74% |
| Ag–Ag | 2.953 | 1 | 0.0041 | 0.0089 | 0.0168 | 0.0249 | 0.0371 | 0.0494 | 60% |
| Ag–Ag | 2.957 | 1 | 0.0041 | 0.0090 | 0.0170 | 0.0252 | 0.0376 | 0.0500 | 60% |
| Ag–Ag | 2.960 | 1 | 0.0041 | 0.0088 | 0.0166 | 0.0246 | 0.0367 | 0.0489 | 66% |
| Ag–Ag | 2.989 | 1 | 0.0044 | 0.0096 | 0.0182 | 0.0270 | 0.0402 | 0.0536 | 65% |
| Ag–Ag | 3.004 | 1 | 0.0044 | 0.0105 | 0.0199 | 0.0295 | 0.0440 | 0.0586 | 43% |
| Ag–Ag | 3.008 | 1 | 0.0048 | 0.0122 | 0.0234 | 0.0348 | 0.0520 | 0.0692 | 30% |
| Ag–Ag | 3.010 | 1 | 0.0049 | 0.0123 | 0.0235 | 0.0350 | 0.0523 | 0.0696 | 46% |
| Ag–Ag | 3.018 | 1 | 0.0050 | 0.0122 | 0.0232 | 0.0346 | 0.0516 | 0.0687 | 77% |
| Ag–Ag | 3.028 | 1 | 0.0051 | 0.0132 | 0.0253 | 0.0377 | 0.0563 | 0.0750 | 38% |
| Ag–Ag | 3.028 | 1 | 0.0057 | 0.0148 | 0.0286 | 0.0425 | 0.0636 | 0.0847 | 63% |
| Ag–Ag | 3.031 | 1 | 0.0049 | 0.0119 | 0.0228 | 0.0339 | 0.0506 | 0.0674 | 53% |
| Ag–Ag | 3.039 | 1 | 0.0051 | 0.0129 | 0.0247 | 0.0367 | 0.0548 | 0.0730 | 54% |
| Ag–Ag | 3.141 | 1 | 0.0093 | 0.0320 | 0.0630 | 0.0941 | 0.1410 | 0.1879 | 32% |
| Ag–Ag | 3.158 | 1 | 0.0071 | 0.0210 | 0.0409 | 0.0610 | 0.0913 | 0.1216 | 36% |
| Ag–Ag | 3.248 | 1 | 0.0091 | 0.0305 | 0.0599 | 0.0896 | 0.1342 | 0.1789 | 26% |
| Ag–Ag | 3.263 | 1 | 0.0076 | 0.0250 | 0.0490 | 0.0731 | 0.1095 | 0.1459 | −11% |
| Ag–Ag | 3.263 | 1 | 0.0101 | 0.0357 | 0.0702 | 0.1050 | 0.1573 | 0.2096 | 14% |
| Ag–Ag | 3.265 | 1 | 0.0099 | 0.0352 | 0.0693 | 0.1037 | 0.1553 | 0.2070 | 7% |
| Ag–Ag | 3.329 | 1 | 0.0094 | 0.0326 | 0.0642 | 0.0959 | 0.1437 | 0.1915 | −2% |
| Ag–Ag | 3.336 | 1 | 0.0100 | 0.0359 | 0.0706 | 0.1056 | 0.1582 | 0.2108 | −17% |
| Ag–Ag | 3.341 | 1 | 0.0098 | 0.0357 | 0.0704 | 0.1052 | 0.1576 | 0.2101 | −16% |
| Ag–Ag | 3.353 | 1 | 0.0068 | 0.0211 | 0.0410 | 0.0612 | 0.0916 | 0.1221 | 7% |
| Ag–Ag | 3.386 | 1 | 0.0082 | 0.0269 | 0.0527 | 0.0788 | 0.1180 | 0.1572 | 3% |
| Ag–Ag | 3.391 | 1 | 0.0068 | 0.0210 | 0.0408 | 0.0609 | 0.0912 | 0.1215 | 7% |
| Ag–Ag | 3.393 | 1 | 0.0080 | 0.0267 | 0.0524 | 0.0782 | 0.1171 | 0.1561 | −13% |
| Ag–Ag | 3.492 | 1 | 0.0096 | 0.0346 | 0.0681 | 0.1018 | 0.1526 | 0.2033 | −7% |

Where a shell is narrow, a measurement sees its thermal σ² and the static variance of its lengths added together. By kind, and split at any gap of over 0.2 Å, these are:

| Pair | Contacts in the primitive cell | Mean length (Å) | Static variance (Å²) | Thermal σ² at 20 K (Å²) | At 300 K | Range of lengths (Å) | Range of σ² at 300 K |
| --- | --- | --- | --- | --- | --- | --- | --- |
| B–S | 28 | 1.861 | 0.0037 | 0.0029 | 0.0032 | 1.783 to 1.959 | 0.0026 to 0.0043 |
| B–Se | 6 | 2.039 | 0.0016 | 0.0030 | 0.0038 | 1.976 to 2.089 | 0.0033 to 0.0043 |
| Ag–B | 1 | 2.442 | 0.0000 | 0.0055 | 0.0136 | 2.442 to 2.442 | 0.0136 to 0.0136 |
| Al–S | 2 | 2.309 | 0.0001 | 0.0030 | 0.0044 | 2.298 to 2.320 | 0.0042 to 0.0047 |
| Al–Se | 6 | 2.377 | 0.0002 | 0.0024 | 0.0039 | 2.362 to 2.404 | 0.0037 to 0.0041 |
| Ag–S | 25 | 2.639 | 0.0113 | 0.0046 | 0.0223 | 2.448 to 2.873 | 0.0062 to 0.0859 |
| Ag–Se | 49 | 2.719 | 0.0247 | 0.0033 | 0.0181 | 2.474 to 3.153 | 0.0040 to 0.0750 |
| Ag–Ag | 31 | 3.125 | 0.0341 | 0.0063 | 0.0549 | 2.857 to 3.492 | 0.0158 to 0.1056 |

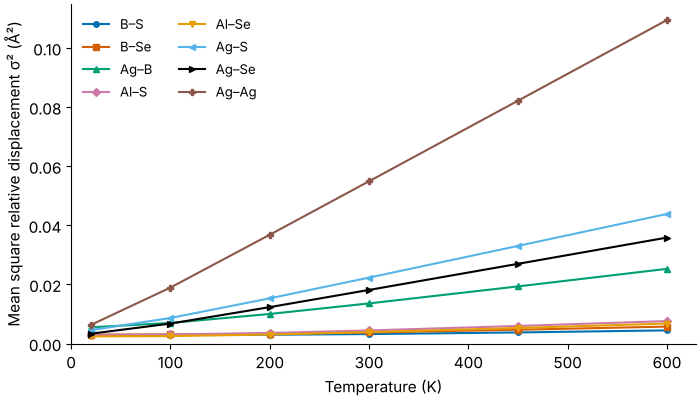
The mean σ² of each kind of near contact in ordering F2-1. A stiff bond has a small value that rises slowly.

#### Pair distribution

Every pair within 13.5 Å adds a Gaussian of variance σ² at its distance. With ρᵢⱼ(r) the pairs of two elements per Å and per atom, each counted from both of its atoms, ρ the atoms per Å³ and w an element's weight, G(r) = Σ wᵢ·wⱼ·ρᵢⱼ(r)/(⟨w⟩²·r) − 4πr·ρ. Here ρ = 1/19.511. For X-rays w is taken as the atomic number, and for neutrons it is the natural element's scattering length in pymatgen's table. At 300 K, in 1/Å²:

| r (Å) | X-rays | neutrons |
| --- | --- | --- |
| 1.20 | −0.77 | −0.77 |
| 1.30 | −0.84 | −0.84 |
| 1.40 | −0.90 | −0.90 |
| 1.50 | −0.97 | −0.97 |
| 1.60 | −1.03 | −1.03 |
| 1.70 | −1.06 | −0.92 |
| 1.80 | −0.93 | 0.03 |
| 1.90 | −1.02 | −0.12 |
| 2.00 | −1.12 | −0.24 |
| 2.10 | −1.27 | −0.78 |
| 2.20 | −1.37 | −1.31 |
| 2.30 | −1.18 | −1.08 |
| 2.40 | −0.42 | −0.40 |
| 2.50 | 1.26 | 0.65 |
| 2.60 | 2.35 | 1.41 |
| 2.70 | 2.07 | 1.11 |
| 2.80 | 1.34 | 0.47 |
| 2.90 | 0.81 | 0.05 |
| 3.00 | 0.55 | −0.04 |
| 3.10 | 0.36 | 0.01 |
| 3.20 | 0.17 | −0.08 |
| 3.30 | −0.06 | −0.16 |
| 3.40 | −0.24 | −0.10 |
| 3.50 | −0.36 | −0.03 |
| 3.60 | −0.30 | 0.12 |
| 3.70 | −0.12 | 0.33 |
| 3.80 | 0.07 | 0.53 |
| 3.90 | 0.14 | 0.58 |
| 4.00 | 0.04 | 0.36 |
| 4.10 | −0.07 | 0.05 |
| 4.20 | −0.09 | −0.11 |
| 4.30 | −0.06 | −0.08 |
| 4.40 | −0.02 | −0.03 |
| 4.50 | −0.07 | −0.09 |
| 4.60 | −0.22 | −0.26 |
| 4.70 | −0.38 | −0.38 |
| 4.80 | −0.49 | −0.39 |
| 4.90 | −0.54 | −0.34 |
| 5.00 | −0.54 | −0.25 |
| 5.10 | −0.47 | −0.13 |
| 5.20 | −0.36 | −0.01 |
| 5.30 | −0.22 | 0.05 |
| 5.40 | −0.08 | 0.04 |
| 5.50 | 0.02 | −0.01 |
| 5.60 | 0.06 | −0.04 |
| 5.70 | 0.06 | −0.04 |
| 5.80 | 0.05 | −0.02 |
| 5.90 | 0.04 | −0.02 |
| 6.00 | 0.06 | −0.02 |
| 6.10 | 0.11 | 0.06 |
| 6.20 | 0.18 | 0.21 |
| 6.30 | 0.26 | 0.40 |
| 6.40 | 0.32 | 0.51 |
| 6.50 | 0.29 | 0.45 |
| 6.60 | 0.19 | 0.22 |
| 6.70 | 0.05 | −0.05 |
| 6.80 | −0.07 | −0.24 |
| 6.90 | −0.12 | −0.33 |
| 7.00 | −0.12 | −0.34 |
| 7.10 | −0.04 | −0.26 |
| 7.20 | 0.06 | −0.09 |
| 7.30 | 0.13 | 0.07 |
| 7.40 | 0.10 | 0.13 |
| 7.50 | −0.02 | 0.05 |
| 7.60 | −0.12 | −0.04 |
| 7.70 | −0.14 | −0.08 |
| 7.80 | −0.07 | −0.07 |
| 7.90 | 0.08 | 0.00 |
| 8.00 | 0.29 | 0.17 |

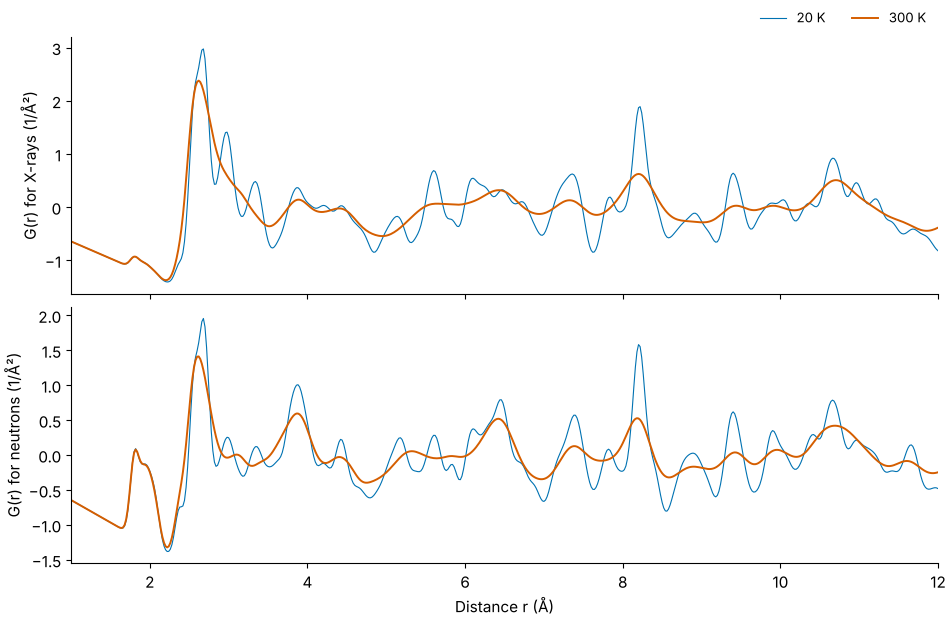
The reduced pair distribution function of ordering F2-1 at 20 and 300 K, weighted for X-rays and for neutrons. The peaks' widths come from harmonic vibration alone, with no instrument's blur.

#### Kinetic energies and isotopes

An atom's kinetic energy K is half of its share of every mode's energy, and its mean force constant is its mass times its mean square angular frequency. K exceeds the classical 3kT/2 by an amount that, when hot, goes as the force constant over the mass, so among one element's sites the stiffest draws the heavy isotopes most. Modes too soft to count elsewhere are given their classical energy here. For a nominal isotope one unit heavier than the element's mean mass m, whether or not it has one, ln β = (K/kT − 3/2)/(m + 1), to first order in the mass. For the first site below at 300 K that is (64.407/25.852 − 1.5)/(10.81 + 1) = 83.94×10⁻³. Between two phases at equilibrium the difference of their 1000 ln β is the vibrational part of the fractionation, per thousand. In the heaviest elements the nucleus's size matters more.

| Element | Atoms | Nearest neighbour (Å) | K at 20 K (meV) | K at 300 K | K at 600 K | Force constant (N/m) | 1000 ln β at 300 K | At 600 K |
| --- | --- | --- | --- | --- | --- | --- | --- | --- |
| B | 1 | 1.905 | 56.922 | 64.407 | 91.836 | 255 | 83.94 | 23.39 |
| B | 1 | 1.801 | 60.087 | 68.777 | 95.102 | 321 | 98.26 | 28.73 |
| B | 1 | 1.784 | 61.139 | 69.569 | 95.623 | 332 | 100.85 | 29.59 |
| B | 1 | 1.786 | 56.878 | 65.781 | 93.055 | 281 | 88.44 | 25.38 |
| B | 1 | 1.921 | 56.274 | 63.910 | 91.534 | 250 | 82.32 | 22.89 |
| B | 1 | 1.896 | 57.826 | 65.186 | 92.335 | 265 | 86.50 | 24.20 |
| B | 1 | 1.788 | 61.007 | 69.483 | 95.566 | 330 | 100.57 | 29.49 |
| B | 1 | 1.795 | 60.484 | 68.856 | 95.100 | 321 | 98.51 | 28.73 |
| B | 1 | 1.783 | 56.092 | 65.006 | 92.534 | 271 | 85.91 | 24.53 |
| B | 1 | 1.909 | 56.146 | 63.866 | 91.519 | 249 | 82.17 | 22.87 |
| Al | 1 | 2.320 | 29.073 | 46.568 | 81.600 | 175 | 10.77 | 2.80 |
| Al | 1 | 2.298 | 29.006 | 46.548 | 81.593 | 175 | 10.74 | 2.79 |
| S | 1 | 1.810 | 27.521 | 46.951 | 81.976 | 232 | 9.56 | 2.59 |
| S | 1 | 1.829 | 27.310 | 47.025 | 82.039 | 236 | 9.65 | 2.62 |
| S | 1 | 1.809 | 23.757 | 45.320 | 81.072 | 184 | 7.65 | 2.06 |
| S | 1 | 1.786 | 24.056 | 45.100 | 80.968 | 179 | 7.40 | 2.00 |
| S | 1 | 1.801 | 28.213 | 47.205 | 82.119 | 240 | 9.86 | 2.67 |
| S | 1 | 1.795 | 29.456 | 47.651 | 82.349 | 252 | 10.38 | 2.80 |
| S | 1 | 1.816 | 28.256 | 46.958 | 81.945 | 230 | 9.57 | 2.57 |
| S | 1 | 1.896 | 29.155 | 47.003 | 81.916 | 227 | 9.62 | 2.55 |
| S | 1 | 1.807 | 28.420 | 47.258 | 82.134 | 240 | 9.92 | 2.68 |
| S | 1 | 1.831 | 26.992 | 46.730 | 81.856 | 226 | 9.30 | 2.52 |
| S | 1 | 1.788 | 24.478 | 45.888 | 81.411 | 203 | 8.32 | 2.26 |
| S | 1 | 1.783 | 23.140 | 44.897 | 80.876 | 175 | 7.16 | 1.94 |
| S | 1 | 1.805 | 28.075 | 47.062 | 82.030 | 235 | 9.69 | 2.62 |
| S | 1 | 1.784 | 29.645 | 47.910 | 82.523 | 261 | 10.69 | 2.91 |
| S | 1 | 1.825 | 28.419 | 47.093 | 82.024 | 234 | 9.73 | 2.61 |
| S | 1 | 1.905 | 28.501 | 46.613 | 81.696 | 215 | 9.17 | 2.42 |
| Se | 1 | 2.363 | 14.429 | 41.018 | 78.695 | 143 | 1.08 | 0.28 |
| Se | 1 | 2.040 | 14.669 | 41.094 | 78.745 | 150 | 1.12 | 0.29 |
| Se | 1 | 2.362 | 12.314 | 40.445 | 78.403 | 107 | 0.81 | 0.20 |
| Se | 1 | 1.997 | 14.003 | 41.023 | 78.715 | 147 | 1.09 | 0.28 |
| Se | 1 | 2.404 | 13.500 | 40.665 | 78.513 | 120 | 0.91 | 0.23 |
| Se | 1 | 2.071 | 15.705 | 41.363 | 78.878 | 167 | 1.25 | 0.32 |
| Se | 1 | 2.392 | 14.368 | 40.995 | 78.683 | 142 | 1.07 | 0.27 |
| Se | 1 | 2.064 | 14.330 | 40.941 | 78.663 | 140 | 1.05 | 0.27 |
| Se | 1 | 2.368 | 13.100 | 40.628 | 78.496 | 118 | 0.90 | 0.23 |
| Se | 1 | 1.976 | 13.280 | 40.948 | 78.682 | 143 | 1.05 | 0.27 |
| Se | 1 | 2.376 | 13.249 | 40.602 | 78.482 | 117 | 0.88 | 0.22 |
| Se | 1 | 2.089 | 15.498 | 41.278 | 78.832 | 161 | 1.21 | 0.31 |
| Ag | 1 | 2.531 | 7.636 | 39.508 | 77.925 | 63 | 0.26 | 0.07 |
| Ag | 1 | 2.558 | 6.460 | 39.249 | 77.793 | 41 | 0.17 | 0.04 |
| Ag | 1 | 2.600 | 6.815 | 39.318 | 77.828 | 47 | 0.19 | 0.05 |
| Ag | 1 | 2.562 | 7.078 | 39.319 | 77.829 | 47 | 0.19 | 0.05 |
| Ag | 1 | 2.550 | 7.306 | 39.413 | 77.876 | 55 | 0.23 | 0.06 |
| Ag | 1 | 2.601 | 6.119 | 39.178 | 77.757 | 35 | 0.14 | 0.04 |
| Ag | 1 | 2.648 | 7.315 | 39.356 | 77.847 | 50 | 0.21 | 0.05 |
| Ag | 1 | 2.673 | 6.251 | 39.172 | 77.754 | 34 | 0.14 | 0.04 |
| Ag | 1 | 2.693 | 6.651 | 39.220 | 77.778 | 38 | 0.16 | 0.04 |
| Ag | 1 | 2.442 | 7.268 | 39.406 | 77.873 | 54 | 0.22 | 0.06 |
| Ag | 1 | 2.551 | 8.168 | 39.511 | 77.925 | 63 | 0.26 | 0.07 |
| Ag | 1 | 2.564 | 6.945 | 39.296 | 77.817 | 45 | 0.18 | 0.05 |
| Ag | 1 | 2.474 | 8.552 | 39.722 | 78.034 | 82 | 0.34 | 0.08 |
| Ag | 1 | 2.672 | 6.399 | 39.193 | 77.765 | 36 | 0.15 | 0.04 |
| Ag | 1 | 2.540 | 7.233 | 39.404 | 77.872 | 54 | 0.22 | 0.06 |
| Ag | 1 | 2.448 | 9.389 | 39.828 | 78.087 | 91 | 0.37 | 0.09 |
| Ag | 1 | 2.615 | 7.115 | 39.302 | 77.820 | 45 | 0.19 | 0.05 |
| Ag | 1 | 2.625 | 6.371 | 39.235 | 77.786 | 39 | 0.16 | 0.04 |
| Ag | 1 | 2.671 | 7.111 | 39.321 | 77.829 | 47 | 0.19 | 0.05 |
| Ag | 1 | 2.677 | 6.583 | 39.256 | 77.796 | 41 | 0.17 | 0.04 |

### Ordering F2-37

The phonons are the learned potential's, from a supercell of 2040 atoms and a mesh of 8×6×6 wave vectors. Distances are those of its static structure, with no thermal expansion.

#### Near contacts

Each row is a set of contacts that symmetry makes equal, in the first shell of its two elements. Two elements are listed if their shortest distance is within 1.25 times the larger of their nearest-neighbour distances. A shell ends at the widest gap in their distances that begins within 1.35 times the shortest. σ² is in Å². The last column is the share of the two atoms' separate motion at 300 K that their moving together removes.

| Pair | Length (Å) | In the primitive cell | σ² at 20 K | σ² at 100 K | σ² at 200 K | σ² at 300 K | σ² at 450 K | σ² at 600 K | Correlation |
| --- | --- | --- | --- | --- | --- | --- | --- | --- | --- |
| B–S | 1.786 | 1 | 0.0024 | 0.0024 | 0.0025 | 0.0026 | 0.0029 | 0.0034 | 86% |
| B–S | 1.787 | 1 | 0.0025 | 0.0025 | 0.0026 | 0.0027 | 0.0030 | 0.0035 | 87% |
| B–S | 1.787 | 1 | 0.0024 | 0.0024 | 0.0025 | 0.0026 | 0.0029 | 0.0033 | 86% |
| B–S | 1.794 | 1 | 0.0025 | 0.0025 | 0.0026 | 0.0027 | 0.0031 | 0.0036 | 88% |
| B–S | 1.795 | 1 | 0.0025 | 0.0025 | 0.0025 | 0.0027 | 0.0030 | 0.0035 | 87% |
| B–S | 1.802 | 1 | 0.0025 | 0.0025 | 0.0025 | 0.0027 | 0.0030 | 0.0035 | 89% |
| B–S | 1.804 | 1 | 0.0025 | 0.0025 | 0.0026 | 0.0027 | 0.0031 | 0.0036 | 88% |
| B–S | 1.806 | 1 | 0.0025 | 0.0026 | 0.0026 | 0.0028 | 0.0032 | 0.0037 | 86% |
| B–S | 1.807 | 1 | 0.0026 | 0.0026 | 0.0027 | 0.0028 | 0.0032 | 0.0038 | 84% |
| B–S | 1.811 | 1 | 0.0026 | 0.0026 | 0.0027 | 0.0028 | 0.0032 | 0.0037 | 81% |
| B–S | 1.819 | 1 | 0.0026 | 0.0026 | 0.0027 | 0.0029 | 0.0033 | 0.0038 | 85% |
| B–S | 1.824 | 1 | 0.0027 | 0.0027 | 0.0028 | 0.0030 | 0.0035 | 0.0041 | 91% |
| B–S | 1.825 | 1 | 0.0026 | 0.0026 | 0.0027 | 0.0029 | 0.0033 | 0.0038 | 84% |
| B–S | 1.826 | 1 | 0.0026 | 0.0026 | 0.0027 | 0.0028 | 0.0033 | 0.0038 | 86% |
| B–S | 1.828 | 1 | 0.0027 | 0.0027 | 0.0028 | 0.0030 | 0.0035 | 0.0041 | 93% |
| B–S | 1.844 | 1 | 0.0027 | 0.0027 | 0.0028 | 0.0030 | 0.0034 | 0.0040 | 85% |
| B–S | 1.877 | 1 | 0.0030 | 0.0030 | 0.0031 | 0.0034 | 0.0041 | 0.0048 | 89% |
| B–S | 1.898 | 1 | 0.0030 | 0.0030 | 0.0032 | 0.0034 | 0.0040 | 0.0048 | 83% |
| B–S | 1.903 | 1 | 0.0031 | 0.0032 | 0.0033 | 0.0036 | 0.0042 | 0.0051 | 84% |
| B–S | 1.915 | 1 | 0.0031 | 0.0032 | 0.0033 | 0.0036 | 0.0043 | 0.0052 | 83% |
| B–S | 1.918 | 1 | 0.0031 | 0.0031 | 0.0033 | 0.0036 | 0.0042 | 0.0051 | 76% |
| B–S | 1.922 | 1 | 0.0032 | 0.0032 | 0.0034 | 0.0037 | 0.0044 | 0.0054 | 82% |
| B–S | 1.926 | 1 | 0.0032 | 0.0032 | 0.0034 | 0.0037 | 0.0044 | 0.0053 | 77% |
| B–S | 1.936 | 1 | 0.0033 | 0.0033 | 0.0035 | 0.0039 | 0.0047 | 0.0057 | 80% |
| B–S | 1.940 | 1 | 0.0033 | 0.0034 | 0.0035 | 0.0039 | 0.0047 | 0.0056 | 76% |
| B–S | 1.945 | 1 | 0.0034 | 0.0034 | 0.0036 | 0.0040 | 0.0048 | 0.0059 | 80% |
| B–S | 1.955 | 1 | 0.0035 | 0.0036 | 0.0038 | 0.0043 | 0.0053 | 0.0064 | 79% |
| B–Se | 1.997 | 1 | 0.0028 | 0.0028 | 0.0030 | 0.0034 | 0.0041 | 0.0050 | 91% |
| B–Se | 2.034 | 1 | 0.0030 | 0.0030 | 0.0032 | 0.0037 | 0.0045 | 0.0055 | 85% |
| B–Se | 2.041 | 1 | 0.0030 | 0.0030 | 0.0032 | 0.0036 | 0.0044 | 0.0054 | 84% |
| B–Se | 2.063 | 1 | 0.0032 | 0.0032 | 0.0035 | 0.0040 | 0.0050 | 0.0061 | 85% |
| B–Se | 2.069 | 1 | 0.0032 | 0.0033 | 0.0035 | 0.0040 | 0.0050 | 0.0062 | 84% |
| B–Se | 2.078 | 1 | 0.0033 | 0.0033 | 0.0036 | 0.0041 | 0.0052 | 0.0064 | 83% |
| B–Se | 2.086 | 1 | 0.0033 | 0.0033 | 0.0036 | 0.0042 | 0.0053 | 0.0066 | 76% |
| Ag–B | 2.480 | 1 | 0.0056 | 0.0073 | 0.0108 | 0.0147 | 0.0210 | 0.0275 | 48% |
| Al–S | 2.299 | 1 | 0.0029 | 0.0030 | 0.0034 | 0.0042 | 0.0056 | 0.0071 | 79% |
| Al–S | 2.323 | 1 | 0.0031 | 0.0032 | 0.0038 | 0.0048 | 0.0065 | 0.0083 | 81% |
| Al–Se | 2.363 | 1 | 0.0024 | 0.0025 | 0.0030 | 0.0038 | 0.0051 | 0.0066 | 87% |
| Al–Se | 2.364 | 1 | 0.0024 | 0.0025 | 0.0029 | 0.0037 | 0.0050 | 0.0064 | 87% |
| Al–Se | 2.365 | 1 | 0.0024 | 0.0025 | 0.0030 | 0.0038 | 0.0052 | 0.0066 | 86% |
| Al–Se | 2.378 | 1 | 0.0024 | 0.0025 | 0.0030 | 0.0037 | 0.0051 | 0.0065 | 87% |
| Al–Se | 2.394 | 1 | 0.0025 | 0.0026 | 0.0032 | 0.0041 | 0.0056 | 0.0072 | 83% |
| Al–Se | 2.408 | 1 | 0.0026 | 0.0027 | 0.0033 | 0.0042 | 0.0058 | 0.0075 | 85% |
| Ag–S | 2.457 | 1 | 0.0028 | 0.0033 | 0.0047 | 0.0065 | 0.0093 | 0.0121 | 83% |
| Ag–S | 2.476 | 1 | 0.0030 | 0.0037 | 0.0054 | 0.0075 | 0.0108 | 0.0141 | 84% |
| Ag–S | 2.536 | 1 | 0.0032 | 0.0040 | 0.0061 | 0.0085 | 0.0123 | 0.0161 | 81% |
| Ag–S | 2.541 | 1 | 0.0032 | 0.0041 | 0.0063 | 0.0088 | 0.0128 | 0.0169 | 74% |
| Ag–S | 2.552 | 1 | 0.0034 | 0.0046 | 0.0071 | 0.0100 | 0.0146 | 0.0192 | 83% |
| Ag–S | 2.553 | 1 | 0.0035 | 0.0048 | 0.0077 | 0.0109 | 0.0159 | 0.0209 | 72% |
| Ag–S | 2.584 | 1 | 0.0037 | 0.0052 | 0.0083 | 0.0118 | 0.0173 | 0.0228 | 77% |
| Ag–S | 2.588 | 1 | 0.0036 | 0.0055 | 0.0091 | 0.0130 | 0.0191 | 0.0252 | 62% |
| Ag–S | 2.599 | 1 | 0.0037 | 0.0055 | 0.0090 | 0.0128 | 0.0188 | 0.0249 | 65% |
| Ag–S | 2.601 | 1 | 0.0037 | 0.0055 | 0.0091 | 0.0131 | 0.0192 | 0.0254 | 66% |
| Ag–S | 2.603 | 1 | 0.0038 | 0.0053 | 0.0086 | 0.0123 | 0.0180 | 0.0238 | 74% |
| Ag–S | 2.621 | 1 | 0.0039 | 0.0058 | 0.0096 | 0.0138 | 0.0203 | 0.0268 | 71% |
| Ag–S | 2.628 | 1 | 0.0040 | 0.0066 | 0.0112 | 0.0162 | 0.0239 | 0.0317 | 61% |
| Ag–S | 2.630 | 1 | 0.0041 | 0.0073 | 0.0128 | 0.0185 | 0.0273 | 0.0362 | 53% |
| Ag–S | 2.636 | 1 | 0.0044 | 0.0078 | 0.0136 | 0.0198 | 0.0292 | 0.0388 | 67% |
| Ag–S | 2.637 | 1 | 0.0044 | 0.0070 | 0.0118 | 0.0171 | 0.0252 | 0.0334 | 70% |
| Ag–S | 2.641 | 1 | 0.0045 | 0.0078 | 0.0136 | 0.0198 | 0.0293 | 0.0388 | 74% |
| Ag–S | 2.655 | 1 | 0.0044 | 0.0069 | 0.0117 | 0.0170 | 0.0250 | 0.0331 | 68% |
| Ag–S | 2.660 | 1 | 0.0042 | 0.0066 | 0.0110 | 0.0159 | 0.0234 | 0.0310 | 58% |
| Ag–S | 2.664 | 1 | 0.0046 | 0.0079 | 0.0138 | 0.0201 | 0.0297 | 0.0394 | 55% |
| Ag–S | 2.691 | 1 | 0.0048 | 0.0088 | 0.0155 | 0.0226 | 0.0334 | 0.0443 | 55% |
| Ag–S | 2.703 | 1 | 0.0046 | 0.0080 | 0.0139 | 0.0201 | 0.0298 | 0.0395 | 61% |
| Ag–S | 2.711 | 1 | 0.0054 | 0.0097 | 0.0172 | 0.0252 | 0.0373 | 0.0495 | 47% |
| Ag–S | 2.739 | 1 | 0.0057 | 0.0135 | 0.0251 | 0.0370 | 0.0551 | 0.0732 | 47% |
| Ag–S | 2.890 | 1 | 0.0099 | 0.0293 | 0.0563 | 0.0838 | 0.1253 | 0.1668 | 12% |
| Ag–S | 2.936 | 1 | 0.0106 | 0.0312 | 0.0602 | 0.0896 | 0.1340 | 0.1785 | 18% |
| Ag–Se | 2.473 | 1 | 0.0017 | 0.0020 | 0.0029 | 0.0040 | 0.0058 | 0.0076 | 90% |
| Ag–Se | 2.495 | 1 | 0.0018 | 0.0022 | 0.0033 | 0.0046 | 0.0066 | 0.0087 | 85% |
| Ag–Se | 2.520 | 1 | 0.0019 | 0.0023 | 0.0036 | 0.0050 | 0.0073 | 0.0096 | 82% |
| Ag–Se | 2.534 | 1 | 0.0021 | 0.0028 | 0.0044 | 0.0063 | 0.0092 | 0.0122 | 81% |
| Ag–Se | 2.537 | 1 | 0.0020 | 0.0027 | 0.0043 | 0.0060 | 0.0088 | 0.0116 | 82% |
| Ag–Se | 2.540 | 1 | 0.0021 | 0.0027 | 0.0043 | 0.0062 | 0.0090 | 0.0119 | 85% |
| Ag–Se | 2.543 | 1 | 0.0020 | 0.0023 | 0.0035 | 0.0049 | 0.0071 | 0.0093 | 82% |
| Ag–Se | 2.554 | 1 | 0.0021 | 0.0026 | 0.0041 | 0.0059 | 0.0086 | 0.0113 | 81% |
| Ag–Se | 2.555 | 1 | 0.0021 | 0.0027 | 0.0043 | 0.0060 | 0.0088 | 0.0116 | 80% |
| Ag–Se | 2.573 | 1 | 0.0022 | 0.0030 | 0.0049 | 0.0070 | 0.0102 | 0.0135 | 78% |
| Ag–Se | 2.588 | 1 | 0.0022 | 0.0031 | 0.0050 | 0.0072 | 0.0106 | 0.0140 | 79% |
| Ag–Se | 2.590 | 1 | 0.0022 | 0.0030 | 0.0048 | 0.0068 | 0.0100 | 0.0132 | 80% |
| Ag–Se | 2.597 | 1 | 0.0023 | 0.0032 | 0.0052 | 0.0074 | 0.0108 | 0.0143 | 80% |
| Ag–Se | 2.606 | 1 | 0.0025 | 0.0033 | 0.0055 | 0.0078 | 0.0115 | 0.0153 | 84% |
| Ag–Se | 2.611 | 1 | 0.0025 | 0.0036 | 0.0059 | 0.0085 | 0.0126 | 0.0166 | 81% |
| Ag–Se | 2.644 | 1 | 0.0026 | 0.0039 | 0.0067 | 0.0097 | 0.0143 | 0.0189 | 79% |
| Ag–Se | 2.647 | 1 | 0.0027 | 0.0040 | 0.0067 | 0.0097 | 0.0144 | 0.0190 | 77% |
| Ag–Se | 2.650 | 1 | 0.0027 | 0.0042 | 0.0072 | 0.0105 | 0.0155 | 0.0205 | 76% |
| Ag–Se | 2.658 | 1 | 0.0028 | 0.0046 | 0.0080 | 0.0116 | 0.0171 | 0.0227 | 65% |
| Ag–Se | 2.665 | 1 | 0.0029 | 0.0048 | 0.0084 | 0.0123 | 0.0182 | 0.0242 | 74% |
| Ag–Se | 2.676 | 1 | 0.0031 | 0.0050 | 0.0088 | 0.0129 | 0.0191 | 0.0254 | 82% |
| Ag–Se | 2.676 | 1 | 0.0028 | 0.0042 | 0.0072 | 0.0104 | 0.0154 | 0.0204 | 80% |
| Ag–Se | 2.676 | 1 | 0.0029 | 0.0048 | 0.0084 | 0.0123 | 0.0182 | 0.0241 | 72% |
| Ag–Se | 2.687 | 1 | 0.0028 | 0.0041 | 0.0070 | 0.0102 | 0.0150 | 0.0199 | 78% |
| Ag–Se | 2.689 | 1 | 0.0030 | 0.0050 | 0.0087 | 0.0127 | 0.0189 | 0.0250 | 69% |
| Ag–Se | 2.701 | 1 | 0.0031 | 0.0054 | 0.0095 | 0.0139 | 0.0207 | 0.0275 | 64% |
| Ag–Se | 2.702 | 1 | 0.0030 | 0.0053 | 0.0093 | 0.0137 | 0.0203 | 0.0269 | 66% |
| Ag–Se | 2.704 | 1 | 0.0029 | 0.0050 | 0.0088 | 0.0129 | 0.0191 | 0.0254 | 60% |
| Ag–Se | 2.713 | 1 | 0.0033 | 0.0057 | 0.0102 | 0.0149 | 0.0221 | 0.0293 | 71% |
| Ag–Se | 2.714 | 1 | 0.0032 | 0.0056 | 0.0100 | 0.0147 | 0.0218 | 0.0290 | 69% |
| Ag–Se | 2.721 | 1 | 0.0031 | 0.0050 | 0.0088 | 0.0129 | 0.0190 | 0.0253 | 71% |
| Ag–Se | 2.752 | 1 | 0.0035 | 0.0064 | 0.0116 | 0.0170 | 0.0253 | 0.0336 | 50% |
| Ag–Se | 2.759 | 1 | 0.0035 | 0.0068 | 0.0124 | 0.0182 | 0.0270 | 0.0359 | 64% |
| Ag–Se | 2.766 | 1 | 0.0035 | 0.0068 | 0.0125 | 0.0183 | 0.0272 | 0.0362 | 62% |
| Ag–Se | 2.773 | 1 | 0.0037 | 0.0080 | 0.0147 | 0.0217 | 0.0323 | 0.0430 | 52% |
| Ag–Se | 2.779 | 1 | 0.0034 | 0.0064 | 0.0115 | 0.0170 | 0.0252 | 0.0335 | 65% |
| Ag–Se | 2.780 | 1 | 0.0036 | 0.0069 | 0.0127 | 0.0187 | 0.0277 | 0.0369 | 56% |
| Ag–Se | 2.808 | 1 | 0.0043 | 0.0092 | 0.0172 | 0.0254 | 0.0378 | 0.0503 | 61% |
| Ag–Se | 2.849 | 1 | 0.0046 | 0.0104 | 0.0196 | 0.0291 | 0.0434 | 0.0577 | 39% |
| Ag–Se | 2.853 | 1 | 0.0042 | 0.0096 | 0.0180 | 0.0266 | 0.0396 | 0.0527 | 51% |
| Ag–Se | 2.879 | 1 | 0.0057 | 0.0169 | 0.0325 | 0.0484 | 0.0724 | 0.0965 | 32% |
| Ag–Se | 2.977 | 1 | 0.0056 | 0.0156 | 0.0300 | 0.0446 | 0.0666 | 0.0887 | 31% |
| Ag–Se | 2.985 | 1 | 0.0064 | 0.0180 | 0.0347 | 0.0517 | 0.0772 | 0.1029 | 33% |
| Ag–Se | 3.020 | 1 | 0.0058 | 0.0160 | 0.0308 | 0.0458 | 0.0684 | 0.0911 | 28% |
| Ag–Se | 3.074 | 1 | 0.0047 | 0.0112 | 0.0212 | 0.0315 | 0.0470 | 0.0625 | 33% |
| Ag–Se | 3.074 | 1 | 0.0088 | 0.0305 | 0.0598 | 0.0893 | 0.1337 | 0.1782 | −6% |
| Ag–Se | 3.186 | 1 | 0.0091 | 0.0320 | 0.0627 | 0.0937 | 0.1404 | 0.1870 | 17% |
| Ag–Ag | 2.882 | 1 | 0.0036 | 0.0071 | 0.0130 | 0.0193 | 0.0287 | 0.0382 | 67% |
| Ag–Ag | 2.894 | 1 | 0.0035 | 0.0065 | 0.0120 | 0.0176 | 0.0262 | 0.0349 | 67% |
| Ag–Ag | 2.926 | 1 | 0.0040 | 0.0089 | 0.0168 | 0.0249 | 0.0371 | 0.0494 | 54% |
| Ag–Ag | 2.926 | 1 | 0.0041 | 0.0083 | 0.0155 | 0.0230 | 0.0343 | 0.0456 | 73% |
| Ag–Ag | 2.948 | 1 | 0.0040 | 0.0086 | 0.0161 | 0.0238 | 0.0355 | 0.0473 | 61% |
| Ag–Ag | 2.962 | 1 | 0.0042 | 0.0093 | 0.0175 | 0.0260 | 0.0387 | 0.0516 | 73% |
| Ag–Ag | 2.962 | 1 | 0.0044 | 0.0103 | 0.0196 | 0.0291 | 0.0434 | 0.0578 | 57% |
| Ag–Ag | 2.973 | 1 | 0.0042 | 0.0095 | 0.0179 | 0.0265 | 0.0396 | 0.0527 | 62% |
| Ag–Ag | 2.984 | 1 | 0.0045 | 0.0098 | 0.0186 | 0.0276 | 0.0411 | 0.0548 | 66% |
| Ag–Ag | 2.993 | 1 | 0.0042 | 0.0096 | 0.0181 | 0.0269 | 0.0401 | 0.0534 | 43% |
| Ag–Ag | 2.995 | 1 | 0.0049 | 0.0118 | 0.0225 | 0.0335 | 0.0500 | 0.0666 | 65% |
| Ag–Ag | 2.995 | 1 | 0.0047 | 0.0114 | 0.0217 | 0.0322 | 0.0481 | 0.0640 | 70% |
| Ag–Ag | 2.998 | 1 | 0.0045 | 0.0102 | 0.0192 | 0.0286 | 0.0426 | 0.0567 | 64% |
| Ag–Ag | 3.021 | 1 | 0.0050 | 0.0129 | 0.0246 | 0.0366 | 0.0548 | 0.0729 | 44% |
| Ag–Ag | 3.024 | 1 | 0.0050 | 0.0131 | 0.0252 | 0.0374 | 0.0559 | 0.0745 | 45% |
| Ag–Ag | 3.059 | 1 | 0.0052 | 0.0140 | 0.0269 | 0.0400 | 0.0598 | 0.0796 | 22% |
| Ag–Ag | 3.101 | 1 | 0.0074 | 0.0236 | 0.0460 | 0.0687 | 0.1029 | 0.1371 | 17% |
| Ag–Ag | 3.112 | 1 | 0.0063 | 0.0180 | 0.0350 | 0.0521 | 0.0780 | 0.1039 | 41% |
| Ag–Ag | 3.117 | 1 | 0.0077 | 0.0246 | 0.0480 | 0.0717 | 0.1073 | 0.1430 | 38% |
| Ag–Ag | 3.171 | 1 | 0.0077 | 0.0236 | 0.0462 | 0.0689 | 0.1032 | 0.1375 | 37% |
| Ag–Ag | 3.261 | 1 | 0.0076 | 0.0249 | 0.0488 | 0.0729 | 0.1091 | 0.1454 | −9% |
| Ag–Ag | 3.286 | 1 | 0.0073 | 0.0223 | 0.0435 | 0.0649 | 0.0971 | 0.1294 | 12% |
| Ag–Ag | 3.310 | 1 | 0.0069 | 0.0218 | 0.0425 | 0.0634 | 0.0949 | 0.1264 | 10% |
| Ag–Ag | 3.364 | 1 | 0.0094 | 0.0340 | 0.0669 | 0.1000 | 0.1498 | 0.1997 | −15% |
| Ag–Ag | 3.369 | 1 | 0.0068 | 0.0210 | 0.0409 | 0.0611 | 0.0914 | 0.1218 | 7% |
| Ag–Ag | 3.370 | 1 | 0.0097 | 0.0335 | 0.0659 | 0.0985 | 0.1475 | 0.1966 | 15% |
| Ag–Ag | 3.388 | 1 | 0.0131 | 0.0501 | 0.0991 | 0.1484 | 0.2223 | 0.2963 | −4% |
| Ag–Ag | 3.392 | 1 | 0.0088 | 0.0295 | 0.0579 | 0.0866 | 0.1297 | 0.1728 | 0% |
| Ag–Ag | 3.396 | 1 | 0.0082 | 0.0278 | 0.0546 | 0.0815 | 0.1221 | 0.1627 | −15% |
| Ag–Ag | 3.486 | 1 | 0.0099 | 0.0355 | 0.0700 | 0.1047 | 0.1568 | 0.2090 | −8% |
| Ag–Ag | 3.631 | 1 | 0.0084 | 0.0288 | 0.0565 | 0.0844 | 0.1263 | 0.1684 | 3% |
| Ag–Ag | 3.640 | 1 | 0.0052 | 0.0145 | 0.0280 | 0.0417 | 0.0623 | 0.0830 | 6% |
| Ag–Ag | 3.655 | 1 | 0.0136 | 0.0526 | 0.1041 | 0.1558 | 0.2334 | 0.3112 | 1% |
| Ag–Ag | 3.686 | 1 | 0.0058 | 0.0161 | 0.0311 | 0.0463 | 0.0692 | 0.0922 | 28% |
| Ag–Ag | 3.737 | 1 | 0.0086 | 0.0291 | 0.0571 | 0.0854 | 0.1278 | 0.1703 | 1% |
| Ag–Ag | 3.770 | 1 | 0.0058 | 0.0168 | 0.0326 | 0.0486 | 0.0726 | 0.0967 | 15% |

Where a shell is narrow, a measurement sees its thermal σ² and the static variance of its lengths added together. By kind, and split at any gap of over 0.2 Å, these are:

| Pair | Contacts in the primitive cell | Mean length (Å) | Static variance (Å²) | Thermal σ² at 20 K (Å²) | At 300 K | Range of lengths (Å) | Range of σ² at 300 K |
| --- | --- | --- | --- | --- | --- | --- | --- |
| B–S | 27 | 1.855 | 0.0034 | 0.0028 | 0.0032 | 1.786 to 1.955 | 0.0026 to 0.0043 |
| B–Se | 7 | 2.053 | 0.0008 | 0.0031 | 0.0039 | 1.997 to 2.086 | 0.0034 to 0.0042 |
| Ag–B | 1 | 2.480 | 0.0000 | 0.0056 | 0.0147 | 2.480 to 2.480 | 0.0147 to 0.0147 |
| Al–S | 2 | 2.311 | 0.0001 | 0.0030 | 0.0045 | 2.299 to 2.323 | 0.0042 to 0.0048 |
| Al–Se | 6 | 2.379 | 0.0003 | 0.0024 | 0.0039 | 2.363 to 2.408 | 0.0037 to 0.0042 |
| Ag–S | 26 | 2.636 | 0.0108 | 0.0045 | 0.0212 | 2.457 to 2.936 | 0.0065 to 0.0896 |
| Ag–Se | 47 | 2.714 | 0.0264 | 0.0034 | 0.0188 | 2.473 to 3.186 | 0.0040 to 0.0937 |
| Ag–Ag | 36 | 3.216 | 0.0728 | 0.0065 | 0.0572 | 2.882 to 3.770 | 0.0176 to 0.1558 |

#### Pair distribution

Every pair within 13.5 Å adds a Gaussian of variance σ² at its distance. With ρᵢⱼ(r) the pairs of two elements per Å and per atom, each counted from both of its atoms, ρ the atoms per Å³ and w an element's weight, G(r) = Σ wᵢ·wⱼ·ρᵢⱼ(r)/(⟨w⟩²·r) − 4πr·ρ. Here ρ = 1/19.571. For X-rays w is taken as the atomic number, and for neutrons it is the natural element's scattering length in pymatgen's table. At 300 K, in 1/Å²:

| r (Å) | X-rays | neutrons |
| --- | --- | --- |
| 1.20 | −0.77 | −0.77 |
| 1.30 | −0.83 | −0.83 |
| 1.40 | −0.90 | −0.90 |
| 1.50 | −0.96 | −0.96 |
| 1.60 | −1.03 | −1.03 |
| 1.70 | −1.06 | −0.92 |
| 1.80 | −0.92 | 0.08 |
| 1.90 | −1.04 | −0.25 |
| 2.00 | −1.12 | −0.24 |
| 2.10 | −1.23 | −0.57 |
| 2.20 | −1.37 | −1.28 |
| 2.30 | −1.19 | −1.09 |
| 2.40 | −0.40 | −0.39 |
| 2.50 | 1.37 | 0.75 |
| 2.60 | 2.36 | 1.42 |
| 2.70 | 1.87 | 0.94 |
| 2.80 | 1.14 | 0.31 |
| 2.90 | 0.71 | −0.06 |
| 3.00 | 0.51 | −0.10 |
| 3.10 | 0.36 | 0.03 |
| 3.20 | 0.17 | −0.04 |
| 3.30 | −0.02 | −0.05 |
| 3.40 | −0.12 | 0.08 |
| 3.50 | −0.26 | 0.08 |
| 3.60 | −0.25 | 0.15 |
| 3.70 | −0.09 | 0.37 |
| 3.80 | 0.08 | 0.58 |
| 3.90 | 0.11 | 0.58 |
| 4.00 | −0.01 | 0.33 |
| 4.10 | −0.12 | 0.03 |
| 4.20 | −0.10 | −0.12 |
| 4.30 | −0.02 | −0.10 |
| 4.40 | 0.02 | −0.06 |
| 4.50 | −0.02 | −0.10 |
| 4.60 | −0.15 | −0.22 |
| 4.70 | −0.30 | −0.33 |
| 4.80 | −0.44 | −0.35 |
| 4.90 | −0.54 | −0.35 |
| 5.00 | −0.56 | −0.28 |
| 5.10 | −0.48 | −0.17 |
| 5.20 | −0.35 | −0.04 |
| 5.30 | −0.20 | 0.03 |
| 5.40 | −0.06 | 0.04 |
| 5.50 | 0.04 | 0.01 |
| 5.60 | 0.07 | −0.03 |
| 5.70 | 0.05 | −0.05 |
| 5.80 | 0.00 | −0.07 |
| 5.90 | −0.03 | −0.09 |
| 6.00 | −0.01 | −0.09 |
| 6.10 | 0.05 | 0.01 |
| 6.20 | 0.14 | 0.20 |
| 6.30 | 0.24 | 0.43 |
| 6.40 | 0.29 | 0.56 |
| 6.50 | 0.26 | 0.47 |
| 6.60 | 0.14 | 0.18 |
| 6.70 | 0.02 | −0.10 |
| 6.80 | −0.05 | −0.26 |
| 6.90 | −0.08 | −0.32 |
| 7.00 | −0.08 | −0.34 |
| 7.10 | −0.03 | −0.28 |
| 7.20 | 0.07 | −0.12 |
| 7.30 | 0.16 | 0.07 |
| 7.40 | 0.16 | 0.18 |
| 7.50 | 0.06 | 0.13 |
| 7.60 | −0.08 | −0.02 |
| 7.70 | −0.17 | −0.12 |
| 7.80 | −0.13 | −0.11 |
| 7.90 | 0.00 | −0.02 |
| 8.00 | 0.21 | 0.15 |

#### Kinetic energies and isotopes

An atom's kinetic energy K is half of its share of every mode's energy, and its mean force constant is its mass times its mean square angular frequency. K exceeds the classical 3kT/2 by an amount that, when hot, goes as the force constant over the mass, so among one element's sites the stiffest draws the heavy isotopes most. Modes too soft to count elsewhere are given their classical energy here. For a nominal isotope one unit heavier than the element's mean mass m, whether or not it has one, ln β = (K/kT − 3/2)/(m + 1), to first order in the mass. For the first site below at 300 K that is (63.955/25.852 − 1.5)/(10.81 + 1) = 82.46×10⁻³. Between two phases at equilibrium the difference of their 1000 ln β is the vibrational part of the fractionation, per thousand. In the heaviest elements the nucleus's size matters more.

| Element | Atoms | Nearest neighbour (Å) | K at 20 K (meV) | K at 300 K | K at 600 K | Force constant (N/m) | 1000 ln β at 300 K | At 600 K |
| --- | --- | --- | --- | --- | --- | --- | --- | --- |
| B | 1 | 1.926 | 56.525 | 63.955 | 91.529 | 249 | 82.46 | 22.88 |
| B | 1 | 1.802 | 60.529 | 69.007 | 95.224 | 324 | 99.01 | 28.93 |
| B | 1 | 1.786 | 61.076 | 69.489 | 95.561 | 330 | 100.59 | 29.49 |
| B | 1 | 1.787 | 56.875 | 65.781 | 93.056 | 281 | 88.44 | 25.38 |
| B | 1 | 1.922 | 56.143 | 63.804 | 91.467 | 248 | 81.97 | 22.78 |
| B | 1 | 1.898 | 57.487 | 64.911 | 92.163 | 261 | 85.59 | 23.92 |
| B | 1 | 1.787 | 61.096 | 69.553 | 95.613 | 331 | 100.80 | 29.57 |
| B | 1 | 1.795 | 60.677 | 69.025 | 95.212 | 323 | 99.07 | 28.91 |
| B | 1 | 1.794 | 57.096 | 66.019 | 93.207 | 284 | 89.22 | 25.63 |
| B | 1 | 1.903 | 55.732 | 63.460 | 91.260 | 245 | 80.84 | 22.44 |
| Al | 1 | 2.323 | 28.985 | 46.522 | 81.576 | 174 | 10.71 | 2.78 |
| Al | 1 | 2.299 | 29.014 | 46.550 | 81.595 | 175 | 10.74 | 2.79 |
| S | 1 | 1.807 | 27.520 | 46.995 | 82.007 | 234 | 9.61 | 2.60 |
| S | 1 | 1.828 | 27.160 | 46.975 | 82.014 | 234 | 9.59 | 2.61 |
| S | 1 | 1.806 | 23.679 | 45.310 | 81.070 | 184 | 7.64 | 2.06 |
| S | 1 | 1.787 | 24.223 | 45.154 | 80.996 | 181 | 7.46 | 2.01 |
| S | 1 | 1.802 | 28.098 | 47.158 | 82.096 | 239 | 9.80 | 2.66 |
| S | 1 | 1.795 | 29.579 | 47.705 | 82.383 | 253 | 10.45 | 2.82 |
| S | 1 | 1.819 | 28.457 | 46.992 | 81.959 | 230 | 9.61 | 2.58 |
| S | 1 | 1.898 | 28.637 | 46.766 | 81.788 | 220 | 9.35 | 2.48 |
| S | 1 | 1.811 | 28.271 | 47.181 | 82.087 | 237 | 9.83 | 2.65 |
| S | 1 | 1.824 | 22.866 | 44.592 | 80.656 | 162 | 6.80 | 1.81 |
| S | 1 | 1.826 | 26.862 | 46.740 | 81.860 | 226 | 9.32 | 2.52 |
| S | 1 | 1.787 | 24.553 | 45.921 | 81.429 | 204 | 8.36 | 2.27 |
| S | 1 | 1.794 | 23.278 | 44.970 | 80.900 | 176 | 7.24 | 1.96 |
| S | 1 | 1.804 | 28.007 | 47.040 | 82.019 | 234 | 9.67 | 2.61 |
| S | 1 | 1.786 | 29.504 | 47.808 | 82.460 | 258 | 10.56 | 2.87 |
| S | 1 | 1.825 | 28.307 | 47.038 | 81.993 | 232 | 9.66 | 2.60 |
| Se | 1 | 2.364 | 14.505 | 41.039 | 78.706 | 145 | 1.09 | 0.28 |
| Se | 1 | 2.034 | 14.514 | 41.056 | 78.727 | 148 | 1.10 | 0.28 |
| Se | 1 | 2.363 | 12.280 | 40.437 | 78.399 | 106 | 0.80 | 0.20 |
| Se | 1 | 1.997 | 14.154 | 41.059 | 78.733 | 149 | 1.10 | 0.28 |
| Se | 1 | 2.408 | 13.338 | 40.621 | 78.490 | 118 | 0.89 | 0.23 |
| Se | 1 | 2.069 | 15.754 | 41.394 | 78.894 | 169 | 1.27 | 0.32 |
| Se | 1 | 2.394 | 14.603 | 41.030 | 78.700 | 144 | 1.09 | 0.28 |
| Se | 1 | 2.063 | 14.238 | 40.931 | 78.658 | 139 | 1.04 | 0.27 |
| Se | 1 | 2.365 | 13.279 | 40.669 | 78.516 | 121 | 0.91 | 0.23 |
| Se | 1 | 2.378 | 13.353 | 40.641 | 78.502 | 119 | 0.90 | 0.23 |
| Se | 1 | 2.078 | 15.459 | 41.281 | 78.835 | 161 | 1.21 | 0.31 |
| Se | 1 | 2.041 | 16.867 | 41.786 | 79.108 | 197 | 1.46 | 0.38 |
| Ag | 1 | 2.520 | 7.791 | 39.543 | 77.943 | 66 | 0.27 | 0.07 |
| Ag | 1 | 2.552 | 6.409 | 39.243 | 77.790 | 40 | 0.17 | 0.04 |
| Ag | 1 | 2.606 | 6.847 | 39.318 | 77.828 | 47 | 0.19 | 0.05 |
| Ag | 1 | 2.553 | 6.619 | 39.265 | 77.801 | 42 | 0.17 | 0.04 |
| Ag | 1 | 2.555 | 7.521 | 39.475 | 77.908 | 60 | 0.25 | 0.06 |
| Ag | 1 | 2.603 | 6.204 | 39.185 | 77.761 | 35 | 0.14 | 0.04 |
| Ag | 1 | 2.637 | 7.062 | 39.329 | 77.833 | 48 | 0.20 | 0.05 |
| Ag | 1 | 2.655 | 6.304 | 39.178 | 77.757 | 34 | 0.14 | 0.04 |
| Ag | 1 | 2.676 | 6.669 | 39.226 | 77.781 | 39 | 0.16 | 0.04 |
| Ag | 1 | 2.480 | 7.416 | 39.424 | 77.882 | 56 | 0.23 | 0.06 |
| Ag | 1 | 2.554 | 8.086 | 39.492 | 77.916 | 62 | 0.25 | 0.06 |
| Ag | 1 | 2.536 | 7.125 | 39.332 | 77.835 | 48 | 0.20 | 0.05 |
| Ag | 1 | 2.473 | 8.692 | 39.743 | 78.044 | 84 | 0.34 | 0.09 |
| Ag | 1 | 2.658 | 6.685 | 39.251 | 77.794 | 41 | 0.17 | 0.04 |
| Ag | 1 | 2.541 | 7.228 | 39.401 | 77.871 | 54 | 0.22 | 0.06 |
| Ag | 1 | 2.457 | 9.356 | 39.809 | 78.077 | 90 | 0.37 | 0.09 |
| Ag | 1 | 2.621 | 7.079 | 39.291 | 77.814 | 44 | 0.18 | 0.05 |
| Ag | 1 | 2.611 | 6.300 | 39.244 | 77.790 | 40 | 0.17 | 0.04 |
| Ag | 1 | 2.599 | 6.637 | 39.250 | 77.793 | 41 | 0.17 | 0.04 |
| Ag | 1 | 2.687 | 6.684 | 39.259 | 77.798 | 41 | 0.17 | 0.04 |

### Limits

As a test, six supercells were drawn from the harmonic phonons' own distribution of displacements, with zero-point motion. This is the rms force that the harmonic constants miss in them, as a share of the whole, at the first of 100, 300 and 600 K where it passes 40%. The test's supercell is smaller than the phonons', and has harmonic constants of its own. A large share need not shift an element's mean frequency much.

| T (K) | All atoms of ordering F2-1 | B | Al | S | Se | Ag |
| --- | --- | --- | --- | --- | --- | --- |
| 300 | 33% | 23% | 25% | 29% | 34% | 59% |
| 600 | 67% | 29% | 32% | 34% | 81% | 88% |

| T (K) | All atoms of ordering F2-37 | S | Se | Al | Ag | B |
| --- | --- | --- | --- | --- | --- | --- |
| 300 | 32% | 29% | 32% | 22% | 55% | 23% |
| 600 | 75% | 39% | 53% | 31% | 94% | 30% |

The motion is harmonic, so the peaks are symmetric. These values have no error bar of their own. In ordering F2-1 67% of the rms force at 600 K isn't harmonic, so its values at that temperature and above are rough. For Ag in ordering F2-1 59% of the rms force isn't harmonic at 300 K, so that element's motion is rough from there. In ordering F2-37 75% of the rms force at 600 K isn't harmonic, so its values at that temperature and above are rough. For Ag in ordering F2-37 55% of the rms force isn't harmonic at 300 K, so that element's motion is rough from there. No separate long-range electric term is added to the phonons, so the splitting of longitudinal from transverse optical modes is missing at Γ and rough near it. The Ag–Se shell has no clear end, as the next distance after 3.153 Å is 3.304 Å. The Ag–Ag shell has no clear end, as the next distance after 3.492 Å is 3.629 Å. Neutrons are strongly absorbed by natural B, and that absorption is left out.

## Optical properties of AlAg10B5Se6S8 in polymorph F2

Values are for ordering F2-1 (P1) alone. It stands for 94% of this polymorph's weight at 300 K, which includes any orderings that have no DFT of their own.

#### Set-up

The cell has 60 atoms, and these vectors in Å, which fix the axes x, y and z and all fractional coordinates: a₁ = (8.2261, -0.0263, -0.0047); a₂ = (-2.3902, 12.0901, 0.0040); a₃ = (-2.1935, -4.0521, 11.8655). The ground state is that of r²SCAN+rVV10 in VASP, at 600 eV on a 2×2×2 mesh, with 584 valence electrons.

```
       N       E                     dE             d eps       ncg     rms          rms(c)
DAV:   1    -0.775335397846E+03   -0.77534E+03   -0.16432E+01  8024   0.154E+01    0.549E+00
DAV:   2    -0.774961342703E+03    0.37406E+00   -0.15851E+00  8376   0.892E+00    0.358E+00
DAV:   3    -0.774977946886E+03   -0.16604E-01   -0.51578E-01  8648   0.209E+00    0.178E+00
DAV:   4    -0.774979504722E+03   -0.15578E-02   -0.13565E-01  8200   0.258E+00    0.820E-01
DAV:   5    -0.774976443993E+03    0.30607E-02   -0.33082E-02  8080   0.135E+00    0.151E-01
DAV:   6    -0.774976444374E+03   -0.38148E-06   -0.31385E-03  8984   0.266E-01    0.117E-01
DAV:   7    -0.774976468691E+03   -0.24317E-04   -0.52744E-04  8000   0.724E-02    0.429E-02
DAV:   8    -0.774976460325E+03    0.83668E-05   -0.58302E-05  4760   0.432E-02
   1 F= -.77497646E+03 E0= -.77497646E+03  d E =-.651043E-70
```

Its density was then held while many empty bands were found on other meshes. ε₂ is the sum of the squared dipoles of all the vertical transitions at each energy, broadened by Gaussians of 0.1 eV, since tetrahedra need too much memory in so large a cell. This treats electrons and holes as independent, so it has no excitons, no local fields and no transitions that need a phonon. These are the optical run's main settings.

```
ENCUT = 600
NBANDS = 619
ISMEAR = 0
SIGMA = 0.1
METAGGA = R2SCAN
LUSE_VDW = True
BPARAM = 11.95
CPARAM = 0.0093
ICHARG = 11
LOPTICS = True
OMEGAMAX = 120
NEDOS = 12001
CSHIFT = 1e-06
```

#### Convergence

Both meshes are moved off Γ by half a step, along each axis that has more than one point. A point that lies right on a light band's edge gives that edge too much weight, and here the edge is at Γ.

On the 2×1×1 mesh VASP's real part begins with the static tensor:

```
  frequency dependent      REAL DIELECTRIC FUNCTION (independent particle, no local field effects) density-density
     E(ev)        X           Y           Z
    0.000000    7.476410    7.925424    7.973363
```

On the 3×2×2 mesh VASP's real part begins with the static tensor:

```
  frequency dependent      REAL DIELECTRIC FUNCTION (independent particle, no local field effects) density-density
     E(ev)        X           Y           Z
    0.000000    7.721385    7.680328    7.599023
```

| Mesh | Distinct points | Bands | Complete to (eV) | Least direct gap (eV) | ε₁(0) along x | Along y | Along z | Mean |
| --- | --- | --- | --- | --- | --- | --- | --- | --- |
| 2×1×1 | 1 | 624 | 21.86 | 1.675 | 7.474 | 7.923 | 7.969 | 7.789 |
| 3×2×2 | 6 | 624 | 21.91 | 1.617 | 7.719 | 7.678 | 7.597 | 7.665 |

A run is complete up to its top band's lowest level, measured from the valence top. VASP rounds the number of bands up to suit its processors, so two meshes can have unlike numbers. The finer mesh is the one used from here on. As a check, the static limit was also summed directly from the dipoles at the mesh's points, as ε = 1 + (8π e²/V) Σ w r²/ΔE, where r² is the squared dipole as a mean over x, y and z, with e² = 14.400 eV Å, V = 1179.30 Å³ and w each point's weight with its spins. That gives 7.665, against 7.667 from VASP. Up to 19 eV, where both runs are complete, this sum is 7.701 on the coarser mesh and 7.576 on the finer. The table shows how this sum and the oscillator strengths build up with the transitions' energy.

| Up to (eV) | ε₁(0) so far | Electrons' worth of strength |
| --- | --- | --- |
| 2 | 1.199 | 0.58 |
| 3 | 2.159 | 5.88 |
| 4 | 3.291 | 17.74 |
| 5 | 4.218 | 33.72 |
| 6 | 5.045 | 55.08 |
| 7 | 5.740 | 80.10 |
| 8 | 6.268 | 105.32 |
| 9 | 6.651 | 128.89 |
| 10 | 6.921 | 149.62 |
| 12 | 7.239 | 181.89 |
| 14 | 7.397 | 204.49 |
| 16 | 7.490 | 222.21 |
| 18 | 7.553 | 237.53 |
| 20 | 7.596 | 250.79 |
| 22 | 7.627 | 262.48 |
| 24 | 7.649 | 272.22 |
| 26 | 7.659 | 277.52 |
| 28 | 7.660 | 278.48 |
| 30 | 7.661 | 278.77 |
| all | 7.665 | 291.77 |

A complete set of bands would give about the cell's 584 electrons, so 292 are missing, all in transitions above 21.91 eV. One electron's strength at the energy ΔE adds (4π e² ħ²/mV)/ΔE² = 1.17 eV²/ΔE² to the static permittivity. So the permittivity here is too low, by at most 292 × 1.17/21.91² = 0.71, and by less as far as those transitions lie higher.

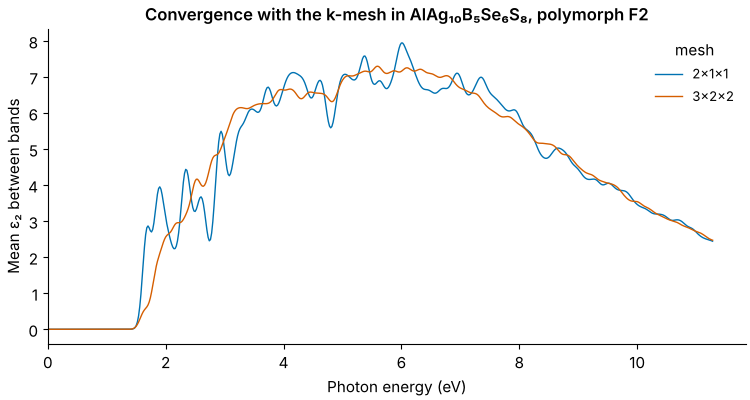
The mean ε₂ of transitions between bands on each k-mesh, as calculated, with no shift and no further smoothing.

#### The gap

The band edges were sought on the finer mesh and in a further run at the held density, at Γ and at the band edges' own points. These are VASP's levels in eV round the gap, where the edges and the least direct gap lie.

```
 k-point     2 :       0.0000    0.5000    0.5000
  band No.  band energies     occupation
    291       4.0804      2.00000
    292       4.1744      2.00000
    293       5.8061      0.00000
    294       5.8895      0.00000
 k-point     3 :       0.0000    0.0000    0.0000
  band No.  band energies     occupation
    291       4.0320      2.00000
    292       4.0737      2.00000
    293       5.3628      0.00000
    294       5.8659      0.00000
```

So r²SCAN+rVV10 has the valence top at (0, 0.5, 0.5) and the conduction bottom at Γ, and its gap is 5.3628 − 4.1744 = 1.188 eV. The least direct gap is 1.289 eV, at Γ.

A semilocal functional tends to make gaps too narrow, so the levels were calculated again in the hybrid HSE06. A gap needs fewer k-points than a spectrum does. It was run at 500 eV on a 2×1×1 mesh, with the band edges' own points added at no weight where the mesh lacks them. r²SCAN was run first with the same settings and no rVV10, to give the starting orbitals and a gap to compare with.

```
 k-point     3 :       0.0000    0.5000    0.5000
  band No.  band energies     occupation
    291       4.1010      2.00000
    292       4.1904      1.99719
    293       5.8418      0.00000
    294       5.9233      0.00000
 k-point     1 :       0.0000    0.0000    0.0000
  band No.  band energies     occupation
    291       4.0502      2.00000
    292       4.0935      2.00000
    293       5.4088      0.00000
    294       5.8985      0.00000
```

Its gap is 5.4088 − 4.1904 = 1.218 eV, and its least direct gap among these few points 1.315 eV. The hybrid then took these settings and cycles.

```
ENCUT = 500
NBANDS = 320
GGA = PE
LHFCALC = True
HFSCREEN = 0.20787
PRECFOCK = Fast
```

```
       N       E                     dE             d eps       ncg     rms          rms(c)
DAV:   1    -0.216235564809E+03   -0.21624E+03   -0.62253E+00  2976   0.120E+01    0.791E+00
DAV:   2    -0.216392146073E+03   -0.15658E+00   -0.13062E+00  2864   0.417E+00    0.740E+00
DAV:   3    -0.216372737096E+03    0.19409E-01   -0.63566E-02  3088   0.144E+00    0.622E+00
DAV:   4    -0.216364716062E+03    0.80210E-02   -0.34479E-02  2640   0.876E-01    0.475E+00
DAV:   5    -0.216363423191E+03    0.12929E-02   -0.31403E-03  1376   0.356E-01    0.356E+00
DAV:   6    -0.216363462450E+03   -0.39258E-04   -0.97911E-03  1872   0.190E-01    0.262E+00
DAV:   7    -0.216363492230E+03   -0.29781E-04   -0.67014E-04  1104   0.123E-01
   1 F= -.21636349E+03 E0= -.21636349E+03  d E =-.154715E-72
```

These are its levels at every point that was run.

```
 k-point     1 :       0.0000    0.0000    0.0000
  band No.  band energies     occupation
    291       3.6558      2.00000
    292       3.6847      2.00000
    293       5.5598      0.00000
    294       6.0565      0.00000
 k-point     2 :       0.5000    0.0000    0.0000
  band No.  band energies     occupation
    291       3.5450      2.00000
    292       3.6215      2.00000
    293       6.1424      0.00000
    294       6.2137      0.00000
 k-point     3 :       0.0000    0.5000    0.5000
  band No.  band energies     occupation
    291       3.7022      2.00000
    292       3.8019      2.00000
    293       5.9970      0.00000
    294       6.0847      0.00000
```

The valence top lies at (0, 0.5, 0.5) and the conduction bottom at Γ, so the gap is 5.5598 − 3.8019 = 1.758 eV. Among these points the least direct gap is 1.875 eV, at Γ. At the same settings the hybrid thus changes the gap by +0.540 eV. Those settings, with no rVV10, a lower cutoff and fewer points, take the gap from r²SCAN+rVV10's 1.188 to 1.218 eV, which no error bar here covers. Against the gap of the spectrum's own bands, HSE06's lies 1.7579 − 1.1884 = 0.5695 eV higher. Moving all their empty levels up by that puts their least direct gap at 1.289 + 0.570 = 1.86 eV.

For an error bar both were run again on a 1×1×1 mesh. First r²SCAN, then HSE06:

```
 k-point     2 :       0.0000    0.5000    0.5000
  band No.  band energies     occupation
    291       4.1047      2.00000
    292       4.1978      2.00000
    293       5.8462      0.00000
    294       5.9287      0.00000
 k-point     1 :       0.0000    0.0000    0.0000
  band No.  band energies     occupation
    291       4.0530      2.00000
    292       4.0984      2.00000
    293       5.4111      0.00000
    294       5.9042      0.00000
```

```
 k-point     2 :       0.0000    0.5000    0.5000
  band No.  band energies     occupation
    291       3.6784      2.00000
    292       3.7734      2.00000
    293       6.0113      0.00000
    294       6.1016      0.00000
 k-point     1 :       0.0000    0.0000    0.0000
  band No.  band energies     occupation
    291       3.6300      2.00000
    292       3.6751      2.00000
    293       5.5831      0.00000
    294       6.0742      0.00000
```

Here the gaps are 5.4111 − 4.1978 = 1.213 eV and 5.5831 − 3.7734 = 1.810 eV, so the hybrid's change is +0.596 eV. HSE06's gaps on the two meshes differ by |1.7579 − 1.8097| = 0.0518 eV.

Heavy atoms' orbitals make up part of the band edges, so r²SCAN was also run with spinors and spin–orbit coupling, self-consistently on a 2×1×1 mesh with the band edges' own points added. Without the coupling it gave edges that are already printed above. These are the edges with it, where each level holds one electron.

```
 k-point     3 :       0.0000    0.5000    0.5000
  band No.  band energies     occupation
    581       4.1054      1.00000
    582       4.1054      1.00000
    583       4.1974      1.00000
    584       4.1974      1.00000
    585       5.8420      0.00000
    586       5.8420      0.00000
    587       5.9233      0.00000
    588       5.9233      0.00000
 k-point     1 :       0.0000    0.0000    0.0000
  band No.  band energies     occupation
    581       4.0579      1.00000
    582       4.0579      1.00000
    583       4.1041      1.00000
    584       4.1041      1.00000
    585       5.4090      0.00000
    586       5.4090      0.00000
    587       5.8986      0.00000
    588       5.8986      0.00000
```

The gap goes from 5.4088 − 4.1904 = 1.218 eV to 5.4090 − 4.1974 = 1.212 eV, a change of -0.007 eV. Added to HSE06's gap, that gives 1.75 eV. The spectrum below leaves the coupling out.

#### Which transitions are allowed

A transition's oscillator strength along an axis is f = ΔE |r|² / (ħ²/2m), with r the dipole between its two states, read from VASP's file WAVEDER. It is added up over degenerate levels, for one spin. ħ²/2m is 3.810 eV Å². Here and below, physical constants are CODATA's. V1 is the highest filled band and C1 the lowest empty one. Here a transition counts as allowed if f reaches 0.05 along some axis, as forbidden if it stays under 0.001, and as weak in between. These are the lowest at the points of the further run, among those from at most the 11 highest filled bands to at most the 7 lowest empty ones, with r²SCAN+rVV10's own energies.

At (-0.167, -0.25, 0.25):

| ΔE (eV) | From | To | r² along x, y, z (Å²) | f along x | f along y | f along z | Kind |
| --- | --- | --- | --- | --- | --- | --- | --- |
| 1.617 | V1 (Se p 48% and Ag d 40%) | C1 (Ag s 21%, B p 17%, Se s 16%, Se p 16% and Ag d 14%) | 0.5170, 0.1883, 0.4290 | 0.2195 | 0.0799 | 0.1821 | allowed |
| 1.707 | V2 (Se p 49% and Ag d 40%) | C1 (Ag s 21%, B p 17%, Se s 16%, Se p 16% and Ag d 14%) | 0.0197, 0.1022, 0.0422 | 0.0088 | 0.0458 | 0.0189 | weak |
| 1.799 | V1 (Se p 48% and Ag d 40%) | C2 (B p 42%, Ag d 14% and Se p 12%) | 0.0318, 0.0096, 0.0255 | 0.0150 | 0.0046 | 0.0120 | weak |
| 1.837 | V3 (Se p 47% and Ag d 41%) | C1 (Ag s 21%, B p 17%, Se s 16%, Se p 16% and Ag d 14%) | 0.0328, 0.4080, 0.1266 | 0.0158 | 0.1968 | 0.0610 | allowed |
| 1.888 | V2 (Se p 49% and Ag d 40%) | C2 (B p 42%, Ag d 14% and Se p 12%) | 0.0416, 0.1210, 0.1028 | 0.0206 | 0.0600 | 0.0510 | allowed |
| 1.920 | V4 (Se p 45% and Ag d 41%) | C1 (Ag s 21%, B p 17%, Se s 16%, Se p 16% and Ag d 14%) | 0.2555, 0.0478, 0.4072 | 0.1288 | 0.0241 | 0.2052 | allowed |
| 1.950 | V1 (Se p 48% and Ag d 40%) | C3 (B p 34%, Se p 15% and Ag s 13%) | 0.0469, 0.0287, 0.0355 | 0.0240 | 0.0147 | 0.0182 | weak |
| 2.001 | V5 (Se p 44% and Ag d 40%) | C1 (Ag s 21%, B p 17%, Se s 16%, Se p 16% and Ag d 14%) | 0.0054, 0.0230, 0.1221 | 0.0029 | 0.0121 | 0.0641 | allowed |
| 2.018 | V3 (Se p 47% and Ag d 41%) | C2 (B p 42%, Ag d 14% and Se p 12%) | 0.0457, 0.0374, 0.0422 | 0.0242 | 0.0198 | 0.0224 | weak |
| 2.039 | V2 (Se p 49% and Ag d 40%) | C3 (B p 34%, Se p 15% and Ag s 13%) | 0.0748, 0.1011, 0.0058 | 0.0400 | 0.0541 | 0.0031 | allowed |
| 2.084 | V6 (Ag d 43%, Se p 39% and S p 12%) | C1 (Ag s 21%, B p 17%, Se s 16%, Se p 16% and Ag d 14%) | 0.0963, 0.0092, 0.4435 | 0.0527 | 0.0050 | 0.2426 | allowed |
| 2.101 | V4 (Se p 45% and Ag d 41%) | C2 (B p 42%, Ag d 14% and Se p 12%) | 0.0072, 0.0258, 0.0849 | 0.0040 | 0.0142 | 0.0468 | weak |

At (0, 0.5, 0.5):

| ΔE (eV) | From | To | r² along x, y, z (Å²) | f along x | f along y | f along z | Kind |
| --- | --- | --- | --- | --- | --- | --- | --- |
| 1.632 | V1 (Se p 44%, Ag d 41% and S p 10%) | C1 (B p 33%, Se p 15%, Ag s 13% and Ag d 13%) | 0.0138, 0.0734, 0.1257 | 0.0059 | 0.0314 | 0.0538 | allowed |
| 1.715 | V1 (Se p 44%, Ag d 41% and S p 10%) | C2 (B p 35%, Se p 14%, Ag s 13% and Ag d 13%) | 0.0955, 0.0062, 0.1831 | 0.0430 | 0.0028 | 0.0824 | allowed |
| 1.726 | V2 (Se p 50% and Ag d 40%) | C1 (B p 33%, Se p 15%, Ag s 13% and Ag d 13%) | 0.0410, 0.0064, 0.0019 | 0.0186 | 0.0029 | 0.0008 | weak |
| 1.809 | V2 (Se p 50% and Ag d 40%) | C2 (B p 35%, Se p 14%, Ag s 13% and Ag d 13%) | 0.0260, 0.0065, 0.0021 | 0.0123 | 0.0031 | 0.0010 | weak |
| 1.904 | V3 (Se p 47% and Ag d 41%) | C1 (B p 33%, Se p 15%, Ag s 13% and Ag d 13%) | 0.0158, 0.2121, 0.0182 | 0.0079 | 0.1060 | 0.0091 | allowed |
| 1.916 | V1 (Se p 44%, Ag d 41% and S p 10%) | C3 (B p 29%, Ag s 16%, Se p 15%, S p 12% and Ag d 12%) | 0.0423, 0.0188, 0.0000 | 0.0213 | 0.0094 | 0.0000 | weak |
| 1.949 | V4 (Se p 48% and Ag d 38%) | C1 (B p 33%, Se p 15%, Ag s 13% and Ag d 13%) | 0.0978, 0.0062, 0.1139 | 0.0500 | 0.0032 | 0.0583 | allowed |
| 1.987 | V3 (Se p 47% and Ag d 41%) | C2 (B p 35%, Se p 14%, Ag s 13% and Ag d 13%) | 0.0211, 0.0129, 0.1920 | 0.0110 | 0.0067 | 0.1002 | allowed |
| 2.010 | V2 (Se p 50% and Ag d 40%) | C3 (B p 29%, Ag s 16%, Se p 15%, S p 12% and Ag d 12%) | 0.1882, 0.3008, 0.0125 | 0.0993 | 0.1587 | 0.0066 | allowed |
| 2.032 | V4 (Se p 48% and Ag d 38%) | C2 (B p 35%, Se p 14%, Ag s 13% and Ag d 13%) | 0.0166, 0.2015, 0.0437 | 0.0089 | 0.1075 | 0.0233 | allowed |
| 2.045 | V5 (Se p 44%, Ag d 38% and S p 11%) | C1 (B p 33%, Se p 15%, Ag s 13% and Ag d 13%) | 0.0095, 0.1714, 0.0281 | 0.0051 | 0.0920 | 0.0151 | allowed |
| 2.087 | V1 (Se p 44%, Ag d 41% and S p 10%) | C4 (B p 25%, Ag s 18%, Se p 17% and Se s 15%) | 0.4911, 0.0204, 0.0410 | 0.2690 | 0.0112 | 0.0225 | allowed |

At Γ:

| ΔE (eV) | From | To | r² along x, y, z (Å²) | f along x | f along y | f along z | Kind |
| --- | --- | --- | --- | --- | --- | --- | --- |
| 1.289 | V1 (Se p 47% and Ag d 41%) | C1 (Se s 27%, Ag s 27%, Ag d 14% and Se p 12%) | 0.5051, 0.0925, 0.3182 | 0.1709 | 0.0313 | 0.1077 | allowed |
| 1.331 | V2 (Se p 45% and Ag d 40%) | C1 (Se s 27%, Ag s 27%, Ag d 14% and Se p 12%) | 2.1910, 0.0002, 0.1921 | 0.7653 | 0.0001 | 0.0671 | allowed |
| 1.430 | V3 (Se p 50% and Ag d 40%) | C1 (Se s 27%, Ag s 27%, Ag d 14% and Se p 12%) | 0.0470, 0.2942, 3.4343 | 0.0176 | 0.1104 | 1.2888 | allowed |
| 1.511 | V4 (Se p 48% and Ag d 40%) | C1 (Se s 27%, Ag s 27%, Ag d 14% and Se p 12%) | 0.3091, 1.8692, 0.0947 | 0.1226 | 0.7413 | 0.0375 | allowed |
| 1.589 | V5 (Se p 45% and Ag d 42%) | C1 (Se s 27%, Ag s 27%, Ag d 14% and Se p 12%) | 0.5687, 0.0991, 0.3657 | 0.2371 | 0.0413 | 0.1525 | allowed |
| 1.722 | V6 (Se p 47% and Ag d 40%) | C1 (Se s 27%, Ag s 27%, Ag d 14% and Se p 12%) | 0.2712, 0.0355, 0.3220 | 0.1226 | 0.0160 | 0.1456 | allowed |
| 1.792 | V1 (Se p 47% and Ag d 41%) | C2 (B p 47%, Se p 14%, Ag d 14% and S p 10%) | 0.0581, 0.0093, 0.2851 | 0.0273 | 0.0044 | 0.1341 | allowed |
| 1.801 | V7 (Se p 41%, Ag d 41% and S p 12%) | C1 (Se s 27%, Ag s 27%, Ag d 14% and Se p 12%) | 0.2461, 0.4244, 0.6825 | 0.1164 | 0.2006 | 0.3227 | allowed |
| 1.834 | V2 (Se p 45% and Ag d 40%) | C2 (B p 47%, Se p 14%, Ag d 14% and S p 10%) | 0.0178, 0.1042, 0.0074 | 0.0086 | 0.0501 | 0.0036 | allowed |
| 1.851 | V8 (Se p 41%, Ag d 38% and S p 12%) | C1 (Se s 27%, Ag s 27%, Ag d 14% and Se p 12%) | 0.0484, 1.3182, 0.0811 | 0.0235 | 0.6406 | 0.0394 | allowed |
| 1.882 | V9 (Ag d 44%, Se p 32% and S p 17%) | C1 (Se s 27%, Ag s 27%, Ag d 14% and Se p 12%) | 0.0062, 0.0301, 0.1503 | 0.0031 | 0.0149 | 0.0742 | allowed |
| 1.904 | V10 (Ag d 44%, Se p 36% and S p 13%) | C1 (Se s 27%, Ag s 27%, Ag d 14% and Se p 12%) | 0.1158, 0.0493, 0.0002 | 0.0578 | 0.0246 | 0.0001 | allowed |

The lowest transition, at Γ, goes from Se p 47% and Ag d 41% to Se s 27%, Ag s 27%, Ag d 14% and Se p 12%. It is allowed, with f = 0.171 along x.

#### The spectrum

These are rows of VASP's imaginary part, every 0.1 eV and then every 0.5, on the 3×2×2 mesh, from just under the gap, before any shift.

```
  frequency dependent IMAGINARY DIELECTRIC FUNCTION (independent particle, no local field effects) density-density
     E(ev)      X         Y         Z
    1.000000    0.000000    0.000000    0.000000
    1.100000    0.000000    0.000000    0.000000
    1.200000    0.000000    0.000000    0.000000
    1.300000    0.000020    0.000007    0.000017
    1.400000    0.004210    0.001554    0.003484
    1.500000    0.122145    0.048140    0.099668
    1.600000    0.551381    0.288781    0.415536
    1.700000    0.805511    0.710844    0.497809
    1.800000    1.487069    1.545869    1.232977
    1.900000    1.786166    2.052815    2.414931
    2.000000    1.889920    2.662367    3.045347
    2.100000    2.195096    3.014930    2.967023
    2.200000    2.616346    3.376199    2.990244
    2.300000    2.438379    3.712271    3.018456
    2.400000    2.766670    4.162443    3.565055
    2.500000    3.480798    4.758072    4.165222
    2.600000    3.296819    4.291196    4.277924
    2.700000    3.896529    4.039823    4.503550
    2.800000    4.894906    4.433473    4.916560
    2.900000    4.999561    4.744277    4.962150
    3.000000    5.371977    5.073254    5.393944
    3.100000    5.655822    5.484549    6.184554
    3.200000    6.070483    5.624994    6.634358
    3.300000    6.598861    5.353402    6.526585
    3.400000    6.374603    5.554459    6.397199
    3.500000    6.302804    6.385127    5.854380
    3.600000    6.716886    6.446919    5.632789
    3.700000    7.010318    6.456501    5.315125
    3.800000    7.224637    6.445858    5.340080
    3.900000    7.441734    6.535381    5.847521
    4.000000    7.535827    6.664741    5.682318
    4.100000    7.983332    6.566735    5.487908
    4.200000    7.656451    6.667791    5.410324
    4.300000    6.858438    6.629245    5.714651
    4.400000    6.612565    6.612798    6.443806
    4.500000    6.519236    6.359826    6.734031
    4.600000    6.779328    6.635339    6.228774
    4.700000    6.848302    6.770028    5.913696
    4.800000    6.754564    6.383888    5.903980
    4.900000    6.729448    6.561814    6.188867
    5.000000    6.683140    7.078498    6.902194
    5.100000    6.755755    7.138506    7.262301
    5.200000    6.742119    7.079423    7.350006
    5.300000    7.085525    6.901995    7.341859
    5.400000    7.464500    6.767885    7.250089
    5.500000    7.562567    7.105529    6.865606
    5.600000    7.426290    7.426581    7.058175
    5.700000    7.163950    7.202348    7.013120
    5.800000    7.135062    7.005849    7.179724
    5.900000    7.291971    7.031796    7.168826
    6.000000    7.350447    7.137409    7.015665
    6.100000    7.263384    7.226179    7.302448
    6.200000    7.374234    6.876171    7.283666
    6.300000    7.558220    6.802630    7.202886
    6.400000    7.612168    6.888328    6.939065
    6.500000    7.607228    6.920406    6.770571
    6.600000    7.357407    6.842482    6.802165
    6.700000    7.292064    6.644967    7.077928
    6.800000    7.239895    6.656283    7.155543
    6.900000    7.115087    6.558710    6.876250
    7.000000    6.916212    6.374726    6.785674
    7.100000    6.743957    6.445844    6.688174
    7.200000    6.600676    6.498721    6.587345
    7.300000    6.600906    6.257218    6.613919
    7.400000    6.431444    6.000650    6.398788
    7.500000    6.077818    6.022529    6.231112
    7.600000    5.966893    5.979585    6.060030
    7.700000    6.018906    5.772308    5.933311
    7.800000    6.069300    5.843972    5.796863
    7.900000    6.063957    5.772804    5.596396
    8.000000    5.955759    5.437857    5.616468
    8.100000    5.783533    5.286663    5.605535
    8.200000    5.711720    5.082875    5.285570
    8.300000    5.552413    5.001144    5.003737
    8.400000    5.411440    5.158355    4.934716
    8.500000    5.416048    5.101009    4.912001
    8.600000    5.222889    5.082743    4.912682
    8.700000    5.052796    4.927453    4.695499
    8.800000    4.995337    4.868792    4.650899
    8.900000    4.840196    4.752974    4.541753
    9.000000    4.600592    4.562022    4.405407
    9.100000    4.390114    4.439723    4.313865
    9.200000    4.284545    4.415059    4.202454
    9.300000    4.230795    4.331281    4.060888
    9.400000    4.132309    4.287331    3.893897
    9.500000    4.062028    4.158909    3.942304
    9.600000    4.038089    4.081369    3.900807
    9.700000    3.872240    3.994690    3.755008
    9.800000    3.717858    3.724279    3.599359
    9.900000    3.629515    3.589884    3.457379
   10.000000    3.468301    3.626098    3.508599
   10.100000    3.327447    3.549459    3.445216
   10.200000    3.299735    3.431054    3.309779
   10.300000    3.152106    3.379469    3.162373
   10.400000    3.037837    3.308962    3.112166
   10.500000    2.946310    3.189645    3.085215
   10.600000    2.873231    3.069762    3.069245
   10.700000    2.814324    3.035408    2.995241
   10.800000    2.750568    2.930246    2.906341
   10.900000    2.673187    2.856105    2.849571
   11.000000    2.557622    2.798144    2.783111
   11.100000    2.467452    2.738703    2.724629
   11.200000    2.349842    2.652728    2.599193
   11.500000    2.134633    2.391662    2.447327
   12.000000    1.871702    2.066750    2.132428
   12.500000    1.702320    1.807019    1.851675
   13.000000    1.481849    1.586050    1.641536
   13.500000    1.348360    1.425842    1.500221
   14.000000    1.228687    1.289474    1.288814
   14.500000    1.134188    1.187352    1.182245
   15.000000    1.082616    1.064748    1.060948
   15.500000    1.024119    1.014064    0.991426
   16.000000    0.952840    0.936055    0.963815
   16.500000    0.865385    0.869344    0.877944
   17.000000    0.819722    0.837434    0.869885
   17.500000    0.769323    0.777628    0.764529
   18.000000    0.726955    0.722869    0.722392
   18.500000    0.660937    0.672560    0.682011
   19.000000    0.624268    0.638576    0.655138
   19.500000    0.587288    0.590654    0.613791
   20.000000    0.572262    0.560112    0.578667
   20.500000    0.535819    0.542233    0.545667
   21.000000    0.497749    0.508409    0.518672
   21.500000    0.473469    0.490218    0.491686
```

Every transition under 30 eV was moved up by the 0.570 eV that brings the gap to HSE06's, with its dipole kept, and ε₁ was found again. That takes the mean static permittivity from 7.66 to 6.93, with principal values from 6.55 to 7.23.

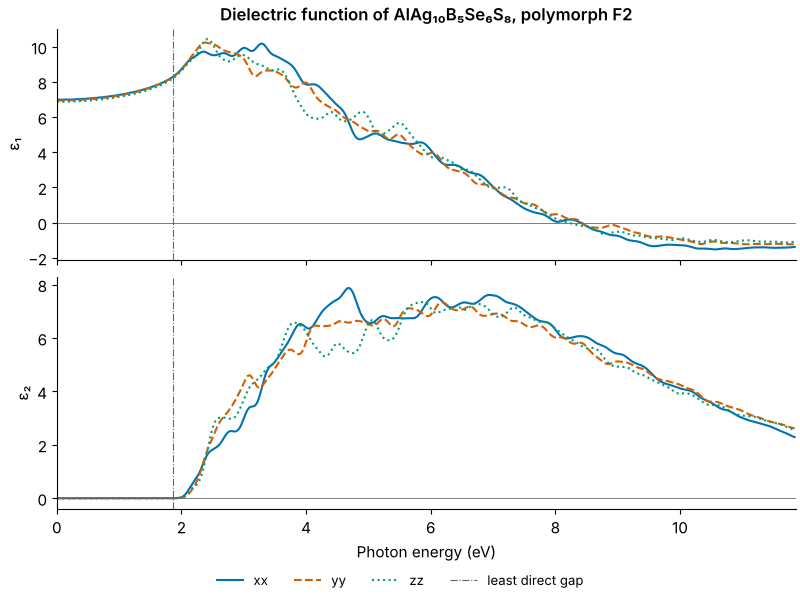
The real (top) and imaginary (bottom) diagonal parts of the dielectric tensor from independent transitions in r²SCAN+rVV10, moved up by 0.57 eV to HSE06's gap, smoothed by 0.05 eV.

The table gives the tensor that results, in the axes above, each value as a mean over 0.02 eV. The complex index is n + ik = √ε, the absorption coefficient is α = 4πk/λ, and the reflectance face on is |(√ε − 1)/(√ε + 1)|². In the table n, k and α are those of the mean of the tensor's diagonal, and R is the mean over its three principal polarisations.

| Energy (eV) | ε₁ xx | ε₁ yy | ε₁ zz | ε₁ xy | ε₁ xz | ε₁ yz | ε₂ xx | ε₂ yy | ε₂ zz | ε₂ xy | ε₂ xz | ε₂ yz | n | k | α (1/µm) | R (%) |
| --- | --- | --- | --- | --- | --- | --- | --- | --- | --- | --- | --- | --- | --- | --- | --- | --- |
| 0.0 | 6.99 | 6.94 | 6.87 | -0.08 | -0.10 | -0.32 | 0.00 | 0.00 | 0.00 | 0.00 | 0.00 | 0.00 | 2.633 | 0.000 | 0.00 | 20.2 |
| 0.5 | 7.05 | 7.01 | 6.94 | -0.08 | -0.11 | -0.33 | 0.00 | 0.00 | 0.00 | 0.00 | 0.00 | 0.00 | 2.646 | 0.000 | 0.00 | 20.4 |
| 0.9 | 7.21 | 7.17 | 7.09 | -0.08 | -0.12 | -0.34 | 0.00 | 0.00 | 0.00 | 0.00 | 0.00 | 0.00 | 2.675 | 0.000 | 0.00 | 20.8 |
| 1.0 | 7.26 | 7.22 | 7.15 | -0.08 | -0.12 | -0.35 | 0.00 | 0.00 | 0.00 | 0.00 | 0.00 | 0.00 | 2.685 | 0.000 | 0.00 | 20.9 |
| 1.1 | 7.33 | 7.29 | 7.21 | -0.08 | -0.12 | -0.36 | 0.00 | 0.00 | 0.00 | 0.00 | 0.00 | 0.00 | 2.698 | 0.000 | 0.00 | 21.1 |
| 1.2 | 7.40 | 7.37 | 7.29 | -0.09 | -0.13 | -0.37 | 0.00 | 0.00 | 0.00 | 0.00 | 0.00 | 0.00 | 2.711 | 0.000 | 0.00 | 21.2 |
| 1.3 | 7.48 | 7.45 | 7.37 | -0.09 | -0.13 | -0.38 | 0.00 | 0.00 | 0.00 | 0.00 | 0.00 | 0.00 | 2.727 | 0.000 | 0.00 | 21.5 |
| 1.4 | 7.58 | 7.55 | 7.47 | -0.09 | -0.14 | -0.39 | 0.00 | 0.00 | 0.00 | 0.00 | 0.00 | 0.00 | 2.745 | 0.000 | 0.00 | 21.7 |
| 1.5 | 7.69 | 7.67 | 7.59 | -0.09 | -0.14 | -0.41 | 0.00 | 0.00 | 0.00 | 0.00 | 0.00 | 0.00 | 2.765 | 0.000 | 0.00 | 22.0 |
| 1.6 | 7.81 | 7.80 | 7.72 | -0.09 | -0.15 | -0.42 | 0.00 | 0.00 | 0.00 | 0.00 | 0.00 | 0.00 | 2.789 | 0.000 | 0.00 | 22.3 |
| 1.7 | 7.96 | 7.96 | 7.87 | -0.09 | -0.16 | -0.45 | 0.00 | 0.00 | 0.00 | 0.00 | 0.00 | 0.00 | 2.816 | 0.000 | 0.00 | 22.6 |
| 1.8 | 8.15 | 8.14 | 8.06 | -0.09 | -0.18 | -0.47 | 0.00 | 0.00 | 0.00 | 0.00 | 0.00 | 0.00 | 2.849 | 0.000 | 0.00 | 23.1 |
| 1.9 | 8.37 | 8.38 | 8.29 | -0.10 | -0.20 | -0.51 | 0.00 | 0.00 | 0.00 | 0.00 | 0.00 | 0.00 | 2.889 | 0.000 | 0.00 | 23.6 |
| 2.0 | 8.71 | 8.69 | 8.62 | -0.12 | -0.26 | -0.56 | 0.01 | 0.01 | 0.01 | -0.01 | -0.01 | 0.00 | 2.945 | 0.002 | 0.04 | 24.3 |
| 2.1 | 9.18 | 9.15 | 9.07 | -0.13 | -0.33 | -0.65 | 0.23 | 0.10 | 0.18 | -0.09 | -0.10 | -0.01 | 3.022 | 0.028 | 0.60 | 25.2 |
| 2.2 | 9.40 | 9.63 | 9.33 | 0.07 | -0.21 | -0.78 | 0.66 | 0.42 | 0.46 | -0.10 | -0.24 | -0.09 | 3.076 | 0.084 | 1.87 | 25.9 |
| 2.3 | 9.70 | 10.13 | 9.93 | 0.01 | -0.17 | -0.91 | 0.96 | 0.89 | 0.60 | 0.16 | -0.13 | -0.29 | 3.152 | 0.130 | 3.02 | 26.9 |
| 2.4 | 9.70 | 10.26 | 10.54 | -0.16 | -0.26 | -0.74 | 1.65 | 1.77 | 1.59 | 0.07 | -0.19 | -0.64 | 3.200 | 0.261 | 6.35 | 27.7 |
| 2.5 | 9.49 | 10.17 | 10.22 | -0.02 | -0.15 | -0.49 | 1.82 | 2.23 | 2.74 | 0.00 | -0.42 | -0.55 | 3.176 | 0.356 | 9.02 | 27.7 |
| 2.6 | 9.56 | 9.98 | 9.44 | -0.13 | 0.20 | -0.46 | 1.96 | 2.86 | 3.04 | 0.28 | -0.18 | -0.62 | 3.136 | 0.418 | 11.00 | 27.4 |
| 2.7 | 9.70 | 9.75 | 9.22 | -0.40 | -0.13 | -0.28 | 2.36 | 3.10 | 3.04 | 0.06 | 0.01 | -0.49 | 3.124 | 0.453 | 12.40 | 27.4 |
| 2.8 | 9.40 | 9.67 | 9.14 | -0.36 | -0.09 | -0.42 | 2.55 | 3.41 | 2.91 | -0.14 | -0.20 | -0.49 | 3.104 | 0.476 | 13.52 | 27.2 |
| 2.9 | 9.64 | 9.58 | 9.47 | -0.18 | 0.06 | -0.21 | 2.46 | 3.81 | 3.15 | -0.37 | -0.10 | -0.57 | 3.133 | 0.502 | 14.74 | 27.7 |
| 3.0 | 10.04 | 9.39 | 9.59 | 0.17 | -0.02 | -0.22 | 2.97 | 4.32 | 3.68 | -0.21 | 0.13 | -0.42 | 3.164 | 0.578 | 17.58 | 28.4 |
| 3.1 | 9.70 | 8.62 | 9.26 | 0.10 | -0.37 | -0.07 | 3.51 | 4.75 | 4.23 | 0.03 | 0.14 | -0.36 | 3.105 | 0.670 | 21.06 | 28.3 |
| 3.2 | 9.91 | 8.23 | 9.03 | 0.09 | -0.48 | -0.34 | 3.39 | 4.13 | 4.39 | 0.09 | -0.14 | 0.03 | 3.077 | 0.645 | 20.92 | 27.8 |
| 3.3 | 10.31 | 8.67 | 8.95 | -0.12 | -0.44 | -0.76 | 4.25 | 4.19 | 4.63 | 0.24 | -0.31 | -0.28 | 3.130 | 0.696 | 23.29 | 28.6 |
| 3.4 | 9.70 | 8.63 | 8.68 | -0.22 | -0.47 | -0.65 | 4.97 | 4.51 | 4.96 | -0.02 | -0.48 | -0.63 | 3.100 | 0.776 | 26.76 | 28.7 |
| 3.5 | 9.51 | 8.64 | 8.68 | 0.02 | -0.28 | -0.48 | 5.06 | 4.88 | 5.03 | -0.05 | -0.90 | -0.66 | 3.097 | 0.806 | 28.58 | 28.9 |
| 3.6 | 9.31 | 8.44 | 8.73 | 0.06 | 0.32 | -0.60 | 5.46 | 5.20 | 5.64 | 0.19 | -0.81 | -0.75 | 3.097 | 0.877 | 31.99 | 29.4 |
| 3.7 | 9.13 | 8.11 | 8.22 | -0.06 | 0.37 | -0.33 | 5.79 | 5.59 | 6.36 | 0.34 | -0.44 | -1.07 | 3.069 | 0.963 | 36.12 | 29.8 |
| 3.8 | 8.87 | 7.64 | 7.36 | -0.39 | 0.34 | -0.01 | 6.25 | 5.52 | 6.63 | 0.50 | -0.38 | -0.92 | 3.000 | 1.022 | 39.37 | 29.7 |
| 3.9 | 8.22 | 7.74 | 6.72 | -0.76 | 0.37 | -0.04 | 6.61 | 5.31 | 6.48 | 0.17 | -0.24 | -0.71 | 2.941 | 1.043 | 41.23 | 29.3 |
| 4.0 | 7.79 | 8.09 | 6.15 | -0.71 | 0.27 | -0.12 | 6.34 | 5.83 | 6.26 | -0.23 | -0.18 | -0.81 | 2.908 | 1.056 | 42.83 | 29.1 |
| 4.1 | 7.90 | 7.49 | 5.95 | -0.43 | 0.22 | -0.03 | 6.38 | 6.52 | 5.79 | -0.55 | -0.23 | -0.92 | 2.878 | 1.082 | 44.97 | 28.9 |
| 4.2 | 7.80 | 6.96 | 5.87 | 0.06 | 0.29 | 0.21 | 6.81 | 6.42 | 5.55 | -0.36 | -0.35 | -1.03 | 2.844 | 1.101 | 46.85 | 28.8 |
| 4.3 | 7.40 | 6.73 | 6.05 | -0.12 | 0.53 | 0.51 | 7.11 | 6.45 | 5.24 | 0.02 | -0.36 | -0.83 | 2.821 | 1.110 | 48.39 | 28.8 |
| 4.4 | 7.05 | 6.52 | 6.38 | -0.26 | 0.78 | 0.50 | 7.31 | 6.45 | 5.49 | -0.21 | -0.05 | -0.55 | 2.819 | 1.138 | 50.76 | 29.0 |
| 4.5 | 6.65 | 6.35 | 6.02 | 0.00 | 0.51 | 0.41 | 7.42 | 6.61 | 5.89 | -0.10 | 0.36 | -0.44 | 2.785 | 1.192 | 54.38 | 29.2 |
| 4.6 | 6.40 | 5.96 | 5.72 | -0.18 | 0.25 | 0.37 | 7.67 | 6.64 | 5.60 | 0.14 | 0.18 | -0.43 | 2.738 | 1.212 | 56.51 | 29.0 |
| 4.7 | 5.56 | 5.84 | 5.82 | -0.47 | 0.35 | 0.40 | 7.98 | 6.54 | 5.46 | 0.16 | 0.12 | -0.36 | 2.695 | 1.235 | 58.84 | 29.0 |
| 4.8 | 4.74 | 5.63 | 6.09 | -0.73 | 0.42 | 0.33 | 7.40 | 6.67 | 5.40 | -0.20 | 0.21 | -0.25 | 2.644 | 1.228 | 59.73 | 28.7 |
| 4.9 | 4.75 | 5.40 | 6.40 | -0.50 | 0.44 | 0.18 | 6.74 | 6.60 | 5.91 | -0.52 | 0.43 | -0.27 | 2.643 | 1.214 | 60.28 | 28.4 |
| 5.0 | 4.93 | 5.17 | 6.04 | -0.33 | 0.15 | 0.16 | 6.54 | 6.55 | 6.62 | -0.55 | 0.59 | -0.44 | 2.634 | 1.248 | 63.23 | 28.6 |
| 5.1 | 5.11 | 5.24 | 5.17 | -0.16 | 0.01 | 0.37 | 6.59 | 6.41 | 6.68 | -0.61 | 0.46 | -0.52 | 2.601 | 1.261 | 65.18 | 28.5 |
| 5.2 | 4.98 | 5.16 | 4.93 | -0.03 | -0.08 | 0.52 | 6.84 | 6.72 | 6.07 | -0.52 | 0.44 | -0.33 | 2.576 | 1.270 | 66.95 | 28.5 |
| 5.3 | 4.71 | 4.72 | 5.17 | 0.07 | -0.08 | 0.47 | 6.78 | 6.68 | 5.91 | -0.41 | 0.31 | -0.13 | 2.545 | 1.269 | 68.17 | 28.2 |
| 5.4 | 4.67 | 4.84 | 5.45 | -0.05 | -0.09 | 0.25 | 6.73 | 6.32 | 5.91 | -0.30 | 0.43 | -0.07 | 2.553 | 1.238 | 67.74 | 27.9 |
| 5.5 | 4.55 | 5.10 | 5.76 | -0.10 | -0.24 | 0.23 | 6.75 | 6.77 | 6.43 | -0.42 | 0.41 | -0.24 | 2.602 | 1.278 | 71.24 | 28.8 |
| 5.6 | 4.52 | 4.65 | 5.41 | -0.03 | -0.32 | 0.31 | 6.73 | 7.13 | 7.07 | -0.50 | 0.31 | -0.25 | 2.584 | 1.350 | 76.61 | 29.6 |
| 5.7 | 4.44 | 4.27 | 4.91 | 0.12 | -0.32 | 0.34 | 6.73 | 7.10 | 7.26 | -0.62 | 0.24 | -0.23 | 2.540 | 1.384 | 79.94 | 29.7 |
| 5.8 | 4.58 | 4.00 | 4.51 | 0.44 | -0.37 | 0.46 | 6.80 | 7.05 | 7.33 | -0.44 | 0.30 | -0.22 | 2.516 | 1.403 | 82.48 | 29.9 |
| 5.9 | 4.54 | 3.82 | 4.12 | 0.34 | -0.58 | 0.48 | 7.21 | 6.83 | 7.36 | -0.12 | 0.12 | -0.03 | 2.492 | 1.432 | 85.62 | 30.1 |
| 6.0 | 4.13 | 3.99 | 3.65 | 0.15 | -0.49 | 0.42 | 7.51 | 6.81 | 7.12 | -0.08 | -0.09 | 0.05 | 2.458 | 1.454 | 88.42 | 30.2 |
| 6.1 | 3.68 | 3.92 | 3.79 | 0.07 | -0.42 | 0.29 | 7.55 | 7.24 | 6.87 | -0.23 | -0.20 | 0.18 | 2.445 | 1.477 | 91.29 | 30.4 |
| 6.2 | 3.30 | 3.36 | 3.66 | 0.22 | -0.21 | 0.17 | 7.34 | 7.38 | 7.08 | -0.26 | -0.26 | 0.01 | 2.396 | 1.516 | 95.30 | 30.7 |
| 6.3 | 3.28 | 3.04 | 3.53 | 0.23 | -0.11 | 0.39 | 7.12 | 7.15 | 7.05 | -0.15 | -0.12 | 0.07 | 2.357 | 1.507 | 96.25 | 30.4 |
| 6.4 | 3.30 | 2.97 | 3.30 | 0.23 | -0.19 | 0.18 | 7.19 | 7.03 | 7.24 | -0.15 | -0.03 | 0.32 | 2.348 | 1.523 | 98.80 | 30.6 |
| 6.5 | 3.12 | 2.87 | 2.97 | 0.23 | -0.24 | -0.01 | 7.34 | 7.04 | 7.07 | -0.05 | -0.10 | 0.18 | 2.317 | 1.542 | 101.60 | 30.8 |
| 6.6 | 2.86 | 2.71 | 3.07 | 0.22 | -0.21 | 0.02 | 7.31 | 7.20 | 7.08 | -0.08 | -0.10 | 0.10 | 2.306 | 1.561 | 104.41 | 31.0 |
| 6.7 | 2.80 | 2.24 | 2.75 | 0.27 | -0.27 | -0.08 | 7.27 | 7.11 | 7.32 | 0.06 | -0.11 | 0.15 | 2.267 | 1.595 | 108.32 | 31.4 |
| 6.8 | 2.72 | 2.17 | 2.42 | 0.11 | -0.28 | -0.14 | 7.42 | 6.82 | 7.26 | 0.19 | -0.21 | -0.05 | 2.237 | 1.602 | 110.39 | 31.4 |
| 6.9 | 2.40 | 2.16 | 2.10 | -0.07 | -0.20 | -0.05 | 7.63 | 6.84 | 7.16 | 0.11 | -0.33 | -0.09 | 2.210 | 1.632 | 114.12 | 31.8 |
| 7.0 | 2.04 | 2.03 | 1.92 | -0.10 | -0.02 | 0.00 | 7.59 | 6.90 | 6.87 | 0.02 | -0.28 | -0.08 | 2.167 | 1.643 | 116.56 | 31.9 |
| 7.1 | 1.69 | 1.76 | 2.00 | -0.12 | -0.02 | -0.04 | 7.55 | 6.92 | 6.76 | -0.14 | -0.12 | -0.10 | 2.136 | 1.657 | 119.23 | 32.1 |
| 7.2 | 1.47 | 1.49 | 2.03 | 0.11 | -0.19 | 0.04 | 7.33 | 6.79 | 6.87 | -0.12 | -0.09 | -0.11 | 2.104 | 1.663 | 121.34 | 32.1 |
| 7.3 | 1.30 | 1.44 | 1.79 | -0.04 | -0.21 | 0.00 | 7.30 | 6.61 | 7.17 | 0.09 | -0.29 | -0.07 | 2.085 | 1.685 | 124.65 | 32.5 |
| 7.4 | 1.04 | 1.29 | 1.28 | -0.20 | -0.06 | -0.03 | 7.21 | 6.66 | 7.08 | -0.05 | -0.32 | -0.12 | 2.036 | 1.715 | 128.61 | 33.0 |
| 7.5 | 0.80 | 1.09 | 1.11 | -0.19 | -0.01 | 0.02 | 7.04 | 6.50 | 6.82 | -0.26 | -0.27 | -0.17 | 1.982 | 1.712 | 130.14 | 32.9 |
| 7.6 | 0.66 | 1.07 | 0.98 | 0.04 | 0.04 | 0.04 | 6.86 | 6.37 | 6.78 | -0.31 | -0.28 | -0.13 | 1.953 | 1.707 | 131.50 | 32.8 |
| 7.7 | 0.54 | 0.98 | 0.78 | 0.04 | 0.12 | 0.07 | 6.68 | 6.48 | 6.62 | -0.16 | -0.18 | -0.14 | 1.924 | 1.713 | 133.70 | 33.0 |
| 7.8 | 0.49 | 0.65 | 0.73 | 0.02 | 0.02 | 0.03 | 6.61 | 6.44 | 6.60 | -0.21 | -0.06 | -0.10 | 1.898 | 1.725 | 136.41 | 33.3 |
| 7.9 | 0.28 | 0.43 | 0.42 | 0.03 | -0.09 | 0.07 | 6.58 | 6.17 | 6.56 | -0.20 | -0.12 | -0.15 | 1.848 | 1.742 | 139.50 | 33.7 |
| 8.0 | 0.03 | 0.50 | 0.23 | 0.07 | -0.09 | 0.09 | 6.32 | 5.98 | 6.34 | -0.25 | -0.21 | -0.09 | 1.799 | 1.728 | 140.08 | 33.5 |
| 8.1 | 0.08 | 0.42 | 0.10 | 0.15 | -0.04 | 0.06 | 6.01 | 6.05 | 6.18 | -0.21 | -0.29 | -0.06 | 1.772 | 1.715 | 140.82 | 33.3 |
| 8.2 | 0.19 | 0.18 | 0.00 | 0.16 | 0.10 | 0.03 | 5.97 | 5.90 | 6.02 | -0.15 | -0.30 | -0.06 | 1.745 | 1.709 | 142.01 | 33.2 |
| 8.3 | 0.16 | 0.22 | -0.08 | 0.13 | 0.17 | -0.03 | 6.04 | 5.75 | 5.89 | -0.10 | -0.19 | -0.07 | 1.731 | 1.702 | 143.14 | 33.1 |
| 8.4 | 0.01 | 0.10 | -0.20 | 0.09 | 0.14 | -0.02 | 6.08 | 5.86 | 5.74 | -0.11 | -0.09 | -0.12 | 1.712 | 1.721 | 146.53 | 33.6 |
| 8.5 | -0.19 | -0.24 | -0.17 | 0.08 | 0.07 | -0.05 | 6.05 | 5.68 | 5.58 | -0.14 | -0.06 | -0.11 | 1.669 | 1.729 | 148.93 | 34.0 |
| 8.6 | -0.40 | -0.28 | -0.26 | 0.12 | 0.00 | -0.10 | 5.90 | 5.39 | 5.66 | -0.17 | -0.07 | -0.19 | 1.635 | 1.728 | 150.60 | 34.1 |
| 8.7 | -0.47 | -0.30 | -0.57 | 0.15 | 0.02 | -0.01 | 5.75 | 5.24 | 5.53 | -0.12 | -0.15 | -0.28 | 1.593 | 1.728 | 152.35 | 34.3 |
| 8.8 | -0.60 | -0.26 | -0.69 | 0.09 | 0.06 | 0.03 | 5.68 | 5.02 | 5.17 | -0.13 | -0.09 | -0.26 | 1.549 | 1.708 | 152.34 | 34.1 |
| 8.9 | -0.72 | -0.09 | -0.56 | 0.14 | -0.02 | 0.07 | 5.50 | 5.04 | 4.96 | -0.17 | -0.07 | -0.27 | 1.538 | 1.680 | 151.51 | 33.5 |
| 9.0 | -0.72 | -0.22 | -0.51 | 0.17 | -0.05 | 0.09 | 5.40 | 5.14 | 4.92 | -0.13 | -0.16 | -0.24 | 1.532 | 1.682 | 153.44 | 33.7 |
| 9.1 | -0.89 | -0.32 | -0.53 | 0.16 | 0.02 | 0.07 | 5.38 | 5.09 | 4.92 | -0.13 | -0.19 | -0.25 | 1.514 | 1.695 | 156.34 | 34.1 |
| 9.2 | -1.03 | -0.48 | -0.71 | 0.18 | 0.01 | 0.12 | 5.16 | 5.06 | 4.86 | -0.17 | -0.16 | -0.32 | 1.473 | 1.706 | 159.08 | 34.7 |
| 9.3 | -1.04 | -0.57 | -0.73 | 0.29 | -0.02 | 0.25 | 5.03 | 4.89 | 4.66 | -0.15 | -0.25 | -0.29 | 1.439 | 1.689 | 159.20 | 34.5 |
| 9.4 | -1.16 | -0.66 | -0.76 | 0.33 | 0.16 | 0.25 | 4.97 | 4.86 | 4.64 | -0.02 | -0.30 | -0.18 | 1.421 | 1.697 | 161.68 | 34.9 |
| 9.5 | -1.31 | -0.80 | -0.86 | 0.25 | 0.19 | 0.21 | 4.78 | 4.69 | 4.49 | 0.06 | -0.12 | -0.13 | 1.372 | 1.695 | 163.23 | 35.4 |
| 9.6 | -1.35 | -0.81 | -0.87 | 0.24 | 0.09 | 0.14 | 4.52 | 4.51 | 4.38 | 0.08 | -0.14 | -0.18 | 1.337 | 1.673 | 162.77 | 35.3 |
| 9.7 | -1.29 | -0.77 | -0.92 | 0.16 | 0.15 | 0.21 | 4.35 | 4.42 | 4.27 | 0.14 | -0.16 | -0.24 | 1.316 | 1.651 | 162.33 | 34.9 |
| 9.8 | -1.25 | -0.83 | -0.95 | 0.08 | 0.13 | 0.26 | 4.27 | 4.40 | 4.18 | 0.11 | -0.13 | -0.22 | 1.302 | 1.645 | 163.39 | 34.9 |
| 9.9 | -1.27 | -0.87 | -1.00 | 0.06 | 0.14 | 0.32 | 4.20 | 4.31 | 3.98 | 0.07 | -0.16 | -0.18 | 1.274 | 1.634 | 163.97 | 35.0 |
| 10.0 | -1.28 | -0.97 | -0.88 | 0.05 | 0.20 | 0.33 | 4.11 | 4.26 | 3.90 | 0.02 | -0.16 | -0.10 | 1.260 | 1.622 | 164.44 | 34.8 |
| 10.1 | -1.29 | -1.02 | -0.91 | 0.09 | 0.26 | 0.32 | 4.06 | 4.12 | 3.95 | 0.01 | -0.08 | -0.04 | 1.247 | 1.622 | 166.04 | 35.1 |
| 10.2 | -1.41 | -1.07 | -1.03 | 0.08 | 0.20 | 0.27 | 4.00 | 4.08 | 3.86 | 0.06 | 0.01 | 0.01 | 1.220 | 1.631 | 168.66 | 35.8 |
| 10.3 | -1.49 | -1.23 | -1.09 | 0.03 | 0.14 | 0.21 | 3.81 | 3.92 | 3.71 | 0.05 | 0.01 | -0.02 | 1.173 | 1.627 | 169.82 | 36.3 |
| 10.4 | -1.46 | -1.19 | -1.09 | 0.02 | 0.10 | 0.25 | 3.69 | 3.66 | 3.54 | -0.01 | 0.00 | -0.05 | 1.138 | 1.594 | 168.02 | 36.0 |
| 10.5 | -1.51 | -1.06 | -0.96 | 0.08 | 0.09 | 0.25 | 3.59 | 3.60 | 3.46 | 0.00 | -0.04 | 0.03 | 1.133 | 1.568 | 166.86 | 35.4 |
| 10.6 | -1.53 | -1.10 | -1.01 | 0.04 | 0.10 | 0.18 | 3.42 | 3.62 | 3.52 | 0.05 | -0.03 | 0.01 | 1.120 | 1.571 | 168.77 | 35.7 |
| 10.7 | -1.45 | -1.17 | -1.10 | -0.01 | 0.07 | 0.20 | 3.31 | 3.51 | 3.40 | 0.01 | -0.05 | -0.02 | 1.093 | 1.559 | 169.08 | 35.8 |
| 10.8 | -1.50 | -1.15 | -1.12 | -0.02 | 0.08 | 0.20 | 3.27 | 3.41 | 3.27 | -0.05 | -0.09 | -0.02 | 1.070 | 1.550 | 169.69 | 36.0 |
| 10.9 | -1.51 | -1.17 | -1.07 | 0.03 | 0.15 | 0.21 | 3.11 | 3.36 | 3.14 | -0.11 | -0.11 | -0.06 | 1.046 | 1.531 | 169.15 | 35.9 |
| 11.0 | -1.47 | -1.23 | -1.02 | 0.10 | 0.17 | 0.28 | 3.01 | 3.27 | 3.10 | -0.09 | -0.06 | -0.05 | 1.030 | 1.516 | 169.03 | 35.8 |
| 11.1 | -1.43 | -1.23 | -1.00 | 0.12 | 0.17 | 0.34 | 2.91 | 3.15 | 3.08 | -0.05 | -0.06 | 0.02 | 1.015 | 1.500 | 168.81 | 35.8 |
| 11.2 | -1.41 | -1.20 | -1.04 | 0.13 | 0.21 | 0.32 | 2.86 | 3.06 | 3.06 | -0.04 | -0.02 | 0.12 | 1.004 | 1.491 | 169.30 | 35.8 |
| 11.3 | -1.40 | -1.23 | -1.09 | 0.15 | 0.16 | 0.25 | 2.79 | 3.00 | 2.96 | -0.01 | 0.03 | 0.17 | 0.982 | 1.485 | 170.03 | 36.2 |
| 11.4 | -1.41 | -1.22 | -1.07 | 0.13 | 0.15 | 0.18 | 2.73 | 2.90 | 2.89 | 0.05 | 0.01 | 0.19 | 0.966 | 1.471 | 169.95 | 36.1 |
| 11.5 | -1.44 | -1.20 | -1.08 | 0.08 | 0.17 | 0.14 | 2.64 | 2.83 | 2.83 | 0.06 | 0.03 | 0.16 | 0.946 | 1.462 | 170.36 | 36.3 |
| 11.6 | -1.42 | -1.20 | -1.09 | 0.05 | 0.15 | 0.11 | 2.53 | 2.79 | 2.78 | 0.04 | 0.06 | 0.16 | 0.930 | 1.450 | 170.50 | 36.4 |
| 11.7 | -1.42 | -1.23 | -1.14 | 0.04 | 0.12 | 0.08 | 2.44 | 2.72 | 2.68 | 0.03 | 0.07 | 0.14 | 0.906 | 1.444 | 171.19 | 36.8 |
| 11.8 | -1.40 | -1.23 | -1.10 | 0.02 | 0.10 | 0.06 | 2.31 | 2.63 | 2.57 | -0.02 | 0.05 | 0.12 | 0.881 | 1.421 | 169.95 | 36.7 |
| 12.0 | -1.29 | -1.23 | -1.07 | 0.11 | 0.10 | 0.04 | 2.19 | 2.44 | 2.47 | -0.04 | 0.05 | 0.07 | 0.853 | 1.388 | 168.76 | 36.4 |
| 12.5 | -1.10 | -1.13 | -1.03 | 0.07 | 0.06 | 0.07 | 1.91 | 2.08 | 2.15 | 0.00 | 0.04 | 0.07 | 0.784 | 1.305 | 165.33 | 35.9 |
| 13.0 | -0.91 | -0.96 | -0.97 | 0.08 | 0.05 | 0.06 | 1.70 | 1.81 | 1.90 | 0.01 | 0.07 | 0.04 | 0.739 | 1.221 | 160.94 | 34.6 |
| 13.5 | -0.85 | -0.88 | -0.85 | 0.09 | 0.04 | 0.08 | 1.51 | 1.62 | 1.65 | 0.07 | 0.04 | 0.04 | 0.691 | 1.156 | 158.15 | 34.2 |
| 14.0 | -0.74 | -0.80 | -0.70 | 0.03 | 0.06 | 0.05 | 1.39 | 1.44 | 1.47 | 0.05 | 0.00 | 0.04 | 0.660 | 1.087 | 154.23 | 33.0 |
| 14.5 | -0.62 | -0.68 | -0.69 | 0.02 | 0.03 | 0.05 | 1.26 | 1.31 | 1.32 | 0.04 | 0.06 | 0.07 | 0.630 | 1.029 | 151.28 | 32.3 |
| 15.0 | -0.53 | -0.57 | -0.57 | 0.04 | 0.02 | 0.05 | 1.16 | 1.19 | 1.20 | 0.06 | 0.04 | 0.06 | 0.612 | 0.966 | 146.79 | 30.8 |
| 15.5 | -0.41 | -0.48 | -0.46 | 0.00 | 0.01 | 0.04 | 1.08 | 1.08 | 1.08 | 0.05 | 0.05 | 0.04 | 0.601 | 0.900 | 141.43 | 28.8 |
| 16.0 | -0.37 | -0.39 | -0.40 | 0.00 | 0.01 | 0.04 | 1.03 | 1.02 | 1.01 | 0.03 | 0.03 | 0.06 | 0.594 | 0.860 | 139.41 | 27.7 |
| 16.5 | -0.32 | -0.32 | -0.31 | 0.00 | -0.01 | 0.01 | 0.96 | 0.95 | 0.97 | 0.04 | 0.02 | 0.07 | 0.589 | 0.815 | 136.37 | 26.3 |
| 17.0 | -0.26 | -0.27 | -0.25 | -0.01 | 0.00 | -0.01 | 0.87 | 0.87 | 0.88 | 0.02 | 0.01 | 0.05 | 0.571 | 0.764 | 131.69 | 25.2 |
| 17.5 | -0.24 | -0.22 | -0.20 | 0.00 | 0.01 | 0.00 | 0.83 | 0.84 | 0.87 | 0.00 | 0.03 | 0.04 | 0.573 | 0.742 | 131.54 | 24.2 |
| 18.0 | -0.19 | -0.15 | -0.19 | 0.01 | -0.01 | 0.00 | 0.78 | 0.77 | 0.78 | 0.02 | 0.03 | 0.06 | 0.557 | 0.700 | 127.64 | 23.6 |
| 18.5 | -0.14 | -0.14 | -0.15 | 0.01 | 0.00 | -0.01 | 0.74 | 0.73 | 0.74 | 0.01 | 0.02 | 0.04 | 0.552 | 0.667 | 125.09 | 22.7 |
| 19.0 | -0.12 | -0.11 | -0.08 | 0.00 | -0.01 | -0.02 | 0.67 | 0.68 | 0.68 | 0.03 | 0.01 | 0.02 | 0.540 | 0.628 | 121.01 | 21.9 |
| 19.5 | -0.06 | -0.05 | -0.06 | 0.01 | -0.01 | -0.02 | 0.62 | 0.64 | 0.67 | 0.02 | -0.01 | 0.02 | 0.542 | 0.593 | 117.25 | 20.6 |
| 20.0 | -0.04 | -0.04 | -0.03 | 0.00 | -0.01 | -0.01 | 0.60 | 0.60 | 0.62 | 0.01 | 0.01 | 0.00 | 0.534 | 0.567 | 114.97 | 20.2 |
| 20.5 | 0.01 | 0.00 | -0.02 | -0.01 | -0.01 | -0.02 | 0.57 | 0.56 | 0.59 | 0.01 | 0.00 | 0.01 | 0.535 | 0.538 | 111.76 | 19.1 |
| 21.0 | 0.02 | 0.04 | 0.02 | -0.01 | 0.00 | -0.01 | 0.54 | 0.54 | 0.55 | 0.01 | 0.00 | 0.01 | 0.534 | 0.509 | 108.34 | 18.2 |
| 21.5 | 0.04 | 0.04 | 0.05 | 0.00 | 0.00 | -0.01 | 0.51 | 0.52 | 0.52 | 0.01 | 0.01 | -0.01 | 0.530 | 0.487 | 106.09 | 17.8 |
| 22.0 | 0.07 | 0.06 | 0.08 | 0.00 | -0.01 | -0.01 | 0.47 | 0.50 | 0.50 | 0.01 | 0.00 | 0.00 | 0.532 | 0.459 | 102.42 | 16.8 |

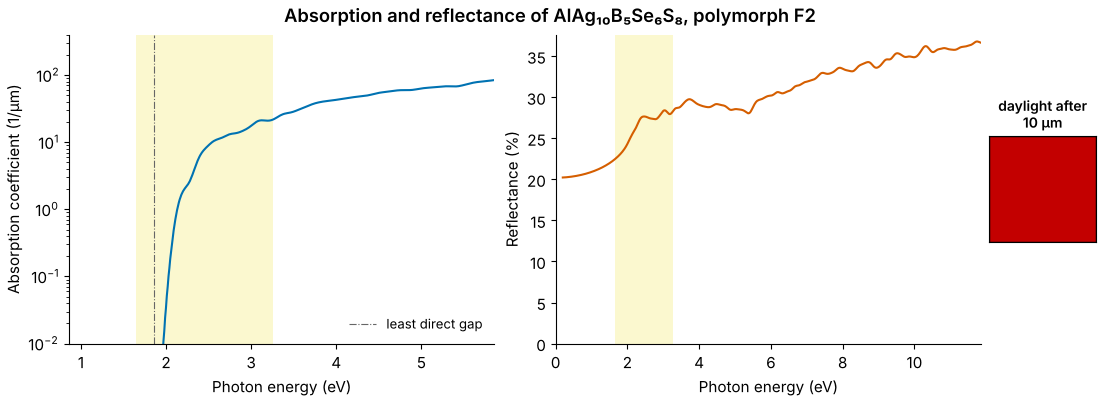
The absorption coefficient of the mean permittivity (left), and the reflectance face on as a mean over polarisations, smoothed by 0.05 eV (middle), moved up by 0.57 eV to HSE06's gap. Yellow marks the visible range. The square is the colour of daylight after 10 µm of the crystal, with no loss to reflection.

Daylight that has passed 10 µm of the crystal has the CIELAB coordinates L* 36, a* 79, b* 62, which is dark red. With no shift it has L* 0, a* 0, b* 0, which is black. Daylight and the eye are the CIE's standards, D65 and the observer of 1931.

These are the most prominent peaks of the mean ε₂ between bands below 12 eV, after smoothing by 0.1 eV. The shares are those of the transitions within 0.25 eV of each, by the shells on which they start and end.

| Energy (eV) | ε₂ | Largest shares |
| --- | --- | --- |
| 6.16 | 7.21 | Ag d → B p 11%, Ag d → Se p 9% and Ag d → Ag s 8% |

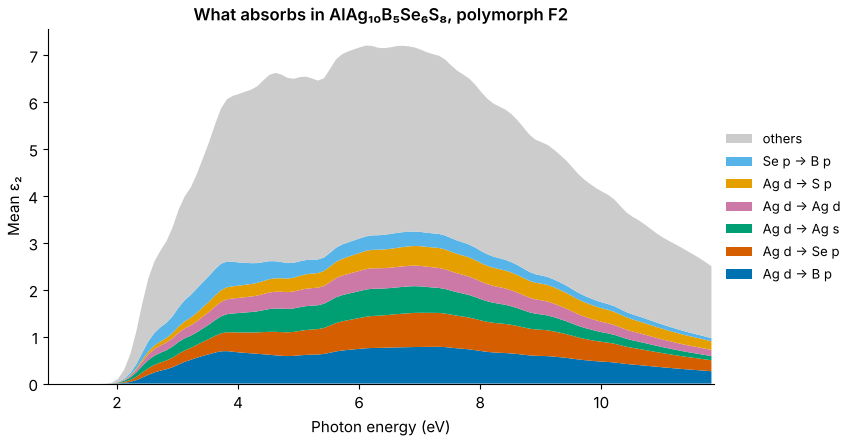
The mean ε₂, moved up by 0.57 eV to HSE06's gap, smoothed by 0.1 eV and split by the shells on which its transitions start and end. The shares are those at the coarser mesh's points, by the states' weights in the atoms' spheres.

#### Energy loss and films

A fast electron loses energy in proportion to −Im(1/ε), which peaks at a plasmon, where ε₁ passes through zero. A peak at which ε₁ stays far from zero comes from transitions between bands, and the main plasmon can lie above the range shown. Local fields, which are left out, move such peaks, and transitions above 30 eV count here only by their static part. The curve is highest near the end of its range, and isn't reliable there, since local fields can damp such a rise strongly and the calculated bands are running out.

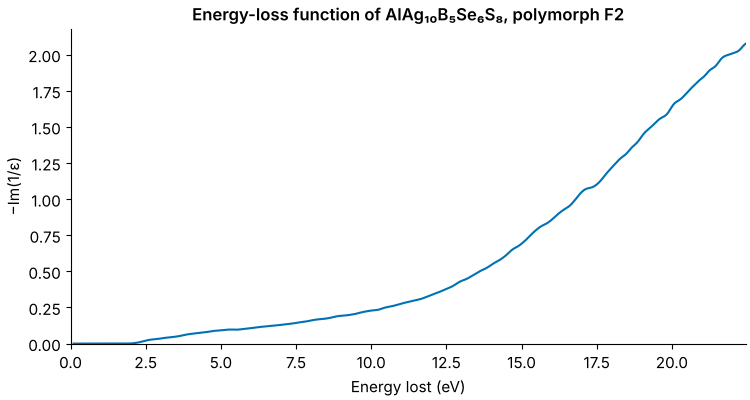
The loss function of the mean permittivity, as fast electrons would see it at small angles, moved up by 0.57 eV to HSE06's gap, smoothed by 0.1 eV.

A free-standing film of thickness d passes the share |(1 − r²) e^(iδ) / (1 − r² e^(2iδ))|² of the light, with r = (√ε − 1)/(√ε + 1) and δ = 2π √ε d/λ. The table gives it in %, for the mean permittivity.

| Wavelength (nm) | 50 nm | 200 nm | 1000 nm |
| --- | --- | --- | --- |
| 193 | 0.5 | 0.0 | 0.0 |
| 248 | 2.7 | 0.0 | 0.0 |
| 355 | 14.8 | 0.2 | 0.0 |
| 405 | 21.1 | 1.0 | 0.0 |
| 486 | 27.2 | 6.6 | 0.0 |
| 589 | 34.9 | 77.1 | 27.2 |
| 656 | 39.2 | 56.8 | 63.3 |
| 1064 | 58.8 | 99.6 | 90.9 |
| 1550 | 74.2 | 52.5 | 44.1 |
| 2500 | 88.0 | 45.2 | 85.9 |

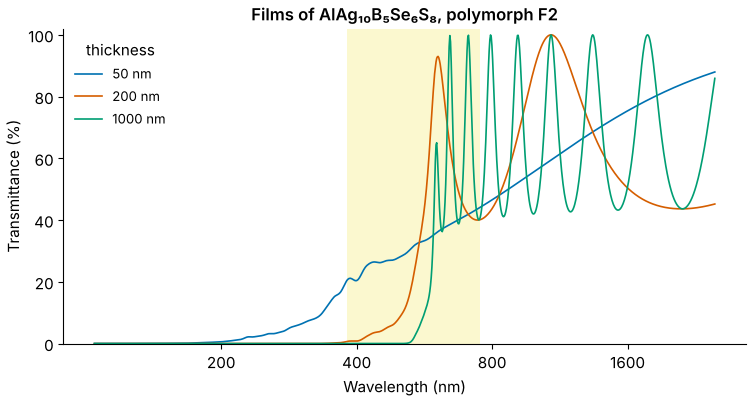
The transmittance of free-standing films of fine grains, with their interference fringes, moved up by 0.57 eV to HSE06's gap. Yellow marks the visible range.

#### Refractive index

Under the gap the principal indices are the roots of the tensor's eigenvalues, and the birefringence is the greatest less the least. The lattice's part, which lowers the index in the infrared, is left out.

| Wavelength (nm) | Least | Middle | Greatest | Mean | Birefringence |
| --- | --- | --- | --- | --- | --- |
| 1064 | 2.624 | 2.723 | 2.769 | 2.706 | 0.145 |
| 1550 | 2.588 | 2.683 | 2.724 | 2.665 | 0.136 |
| 2500 | 2.569 | 2.663 | 2.702 | 2.645 | 0.132 |
| 5000 | 2.561 | 2.654 | 2.692 | 2.636 | 0.131 |

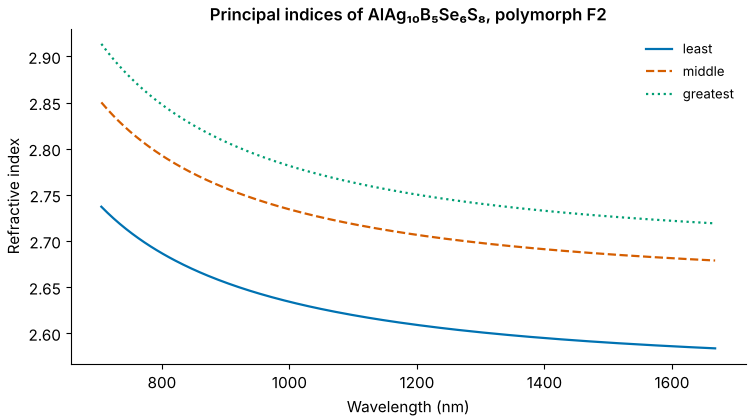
The three principal refractive indices where the crystal doesn't absorb by direct transitions, moved up by 0.57 eV to HSE06's gap. The lattice's part is left out.

Up to 1.39 eV the mean permittivity fits Sellmeier's form n² = 4.0587 + 2.8757 λ²/(λ² − 0.13516), with λ in µm, and misses by 1.9e-04 as a root mean square. From it come the group index, n − λ dn/dλ, and the dispersion of the group velocity, λ³/(2πc²) d²n/dλ². The lattice's part, which turns the dispersion negative in the infrared, is left out.

| Wavelength (nm) | Index | Group index | Dispersion (fs²/mm) |
| --- | --- | --- | --- |
| 1064 | 2.706 | 2.870 | 1073 |
| 1550 | 2.666 | 2.734 | 601 |
| 2500 | 2.645 | 2.670 | 335 |

#### Excitons

The gap is indirect, so this is the exciton between the two band edges, and not the one that light makes directly. The band structure's run gave the edges' curvatures along x, y and z, as inverse masses in units of the free electron's: 0.756, 0.798, 0.304 for holes and 3.286, 3.402, 3.780 for electrons. Their means are 0.619 and 3.489, so the reduced mass is μ = 1/(0.619 + 3.489) = 0.243. With the electronic permittivity ε = 6.93, the hydrogen model binds an exciton by 13.606 eV × μ/ε² = 69 meV, at a radius of 0.529 Å × ε/μ = 15.1 Å. The model leaves out the masses' anisotropy, and the lattice's own screening, which would lower the binding. kT at 300 K is 25.9 meV.

#### As a solar absorber

A film of thickness d with a mirror behind it absorbs the share 1 − exp(−2αd) of each energy in the standard spectrum AM1.5G (ASTM G173, 1000 W/m²), which gives its short-circuit current J. Its dark current is taken as the emission of a perfect absorber with its gap of 1.7579 eV, without spin–orbit coupling, at 300 K: J₀ = 2πq (kT)³ (x² + 2x + 2) exp(−x)/(h³c²) = 3.83e-24 mA/cm², with q the electron's charge and x the gap over kT. So a weak edge lowers the current, and isn't allowed to raise the open-circuit voltage, V = kT ln(J/J₀ + 1)/q. The efficiency is the greatest power on the diode's curve, J × V × the fill factor, over the sunlight's. All the sunlight above the gap would give 20.8 mA/cm² and 28.0%, which is Shockley and Queisser's limit. Defects, reflection and transport are left out.

| Thickness (nm) | J (mA/cm²) | Share of the light above the gap (%) | V (V) | Fill factor | Efficiency (%) |
| --- | --- | --- | --- | --- | --- |
| 50 | 6.58 | 32 | 1.443 | 0.911 | 8.7 |
| 100 | 8.79 | 42 | 1.450 | 0.912 | 11.6 |
| 200 | 10.50 | 50 | 1.455 | 0.912 | 13.9 |
| 500 | 12.13 | 58 | 1.458 | 0.912 | 16.1 |
| 1000 | 12.99 | 62 | 1.460 | 0.912 | 17.3 |
| 2000 | 13.61 | 65 | 1.461 | 0.912 | 18.1 |
| 5000 | 14.26 | 68 | 1.463 | 0.912 | 19.0 |

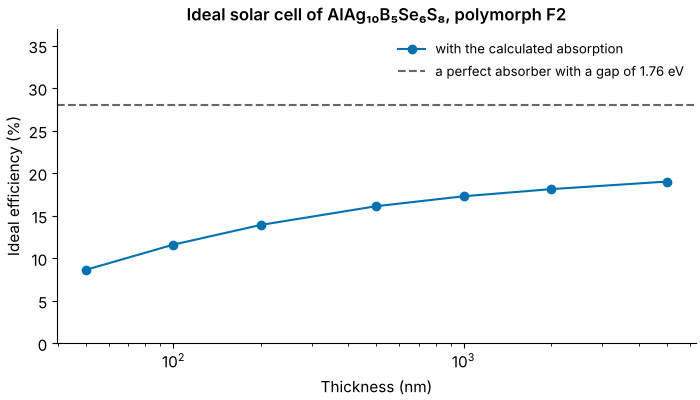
An ideal solar cell's efficiency against the film's thickness, with two passes of the light and a perfect absorber's dark current.

#### Error bars

Each value was found again from the coarser mesh's spectrum, and with the gap raised by its own error bar. Its error bar is the root of the sum of the two changes' squares. That covers the sampling of the Brillouin zone alone. The last column has each value with r²SCAN+rVV10's own gap, and so shows how much it hangs on the functional. Neither covers excitons, local fields or the lattice's motion.

|  | Finer mesh | Coarser mesh | Gap raised by its error bar | ± | With no shift |
| --- | --- | --- | --- | --- | --- |
| Mean electronic permittivity after the shift | 6.934 | 7.019 | 6.877 | 0.102 | 7.665 |
| Least principal permittivity | 6.546 | 6.492 | 6.494 | 0.074 | 7.205 |
| Greatest principal permittivity | 7.228 | 7.573 | 7.166 | 0.351 | 8.024 |
| Mean index at 1064 nm | 2.7056 | 2.7290 | 2.6918 | 0.0271 | 2.8972 |
| Birefringence at 1064 nm without local fields | 0.1448 | 0.2488 | 0.1426 | 0.1041 | 0.1808 |
| Energy at which absorption first reaches 1 per µm (eV) | 2.131 | 2.101 | 2.181 | 0.059 | 1.589 |
| Absorption 0.5 eV above the least direct gap (1/µm) | 4.85 | 10.76 | 4.97 | 5.91 | 3.62 |
| Absorption 1 eV above the least direct gap (1/µm) | 14.04 | 17.94 | 14.31 | 3.91 | 11.08 |
| Ideal solar efficiency of a 500 nm film (%) | 16.13 | 17.00 | 15.40 | 1.13 | 21.42 |
| Ideal solar efficiency of a 2 µm film (%) | 18.13 | 18.12 | 17.32 | 0.82 | 23.95 |
| Solar limit of a perfect absorber with the same gap (%) | 27.97 | 27.97 | 26.97 | 1.01 | 33.40 |
| Reflectance at 589 nm (%) | 25.29 | 27.23 | 24.72 | 2.02 | 27.93 |

The error bar of HSE06's gaps is the 0.0518 eV between its two meshes, and covers the mesh alone.

#### Limits

The least gap is 0.10 eV under the least direct one, and absorption between the two, which needs a phonon, is left out.

The shift rests on HSE06. Another hybrid can give another gap, which the error bars don't cover.

Local fields differ between the axes, so they can change the birefringence by far more than its error bar here. A self-consistent response to a field includes them, and this spectrum doesn't.

Gaussians at a few k-points give the absorption just above the edge as separate bumps, and what they spill under the least direct gap is cut from ε₂ but kept in ε₁. So the onset and any thin film's efficiency are rough.



Further known sources of error: the limited number of empty bands.

## Carrier masses of AlAg10B5Se6S8 (F2)

The bands are VASP's, in r²SCAN, with a Hubbard U where the polymorph has one.

The values are those of one ordering, F2-1, which stands for 94% of the polymorph at 300 K. The other orderings are left out, and so is the scattering by disorder.

### The bands

The cell, in Å, is the one relaxed in r²SCAN+rVV10, with 60 atoms. Tensors below are in its Cartesian frame, directions in square brackets are the nearest short multiples of its vectors, within 8°, and k-points are fractions of its reciprocal vectors.

```
    8.2261    -0.0263    -0.0047
   -2.3902    12.0901     0.0040
   -2.1935    -4.0521    11.8655
```

The density was found in r²SCAN without spin–orbit coupling, in VASP, with plane waves to 500 eV on a 4×3×3 mesh. rVV10, which serves the forces, is left out.

VASP printed these iterations, with the energy, its change and the residuals:

```
       N       E                     dE             d eps       ncg     rms          rms(c)
DAV:   1    -0.790628881590E+03   -0.79063E+03   -0.15431E+01 19680   0.139E+01    0.547E+00
DAV:   2    -0.790274919753E+03    0.35396E+00   -0.13459E+00 20160   0.779E+00    0.351E+00
DAV:   3    -0.790286529829E+03   -0.11610E-01   -0.44972E-01 20865   0.182E+00    0.173E+00
DAV:   4    -0.790289202123E+03   -0.26723E-02   -0.11710E-01 20385   0.221E+00    0.729E-01
DAV:   5    -0.790287081766E+03    0.21204E-02   -0.27578E-02 20235   0.118E+00    0.159E-01
DAV:   6    -0.790286871211E+03    0.21056E-03   -0.24300E-03 19365   0.256E-01    0.106E-01
DAV:   7    -0.790286873342E+03   -0.21310E-05   -0.29294E-04 11625   0.806E-02    0.427E-02
DAV:   8    -0.790286892264E+03   -0.18922E-04   -0.18910E-04  8550   0.520E-02    0.191E-02
DAV:   9    -0.790286902324E+03   -0.10060E-04   -0.97767E-05  8550   0.702E-02
   1 F= -.79028690E+03 E0= -.79028690E+03  d E =-.730716E-18
```

Transport needs the bands' slopes within a few kT of each edge, which a uniform mesh smooths over where a valley is narrow. So the levels were found on a 6×4×4 mesh, and its spacing was then halved, up to three times, wherever a band bends sharply near an edge. That gave 134 distinct k-points, 52 of them on the uniform mesh. 17 valence and 7 conduction bands come within 1.2 eV of the edges, and BoltzTraP2 fitted each by a Fourier series that reaches 175 Å in real space. The density, the levels and the fit took 5446 s on 60 CPUs (AMD EPYC).

These are the levels in eV that VASP returned at those k-points, beginning with the nearest to either edge. V1 is the highest valence level and C1 the lowest conduction level.

| k | V3 | V2 | V1 | C1 | C2 | C3 |
| --- | --- | --- | --- | --- | --- | --- |
| (0, 0.5, 0.5) | 3.9173 | 4.0965 | 4.1884 | 5.8406 | 5.9228 | 6.1195 |
| (0, 0, 0) | 3.9492 | 4.0478 | 4.0892 | 5.4091 | 5.8969 | 6.1698 |
| (0, 0.5, 0.375) | 3.9316 | 4.1007 | 4.1836 | 5.8325 | 5.9231 | 6.1205 |
| (0, 0.375, 0.5) | 3.9139 | 4.0852 | 4.1758 | 5.8424 | 5.9230 | 6.1010 |
| (0.083, 0.5, 0.5) | 3.9129 | 4.0731 | 4.1755 | 5.8529 | 5.9361 | 6.1244 |
| (0.042, 0, 0) | 3.9458 | 4.0419 | 4.0876 | 5.4229 | 5.8984 | 6.1716 |
| (0, 0.062, 0) | 3.9522 | 4.0528 | 4.0917 | 5.4244 | 5.8982 | 6.1652 |
| (0.083, 0.5, 0.375) | 3.9145 | 4.0837 | 4.1728 | 5.8600 | 5.9285 | 6.1182 |
| (0.083, 0.375, 0.5) | 3.9127 | 4.0758 | 4.1726 | 5.8503 | 5.9281 | 6.1192 |
| (0, 0, 0.062) | 3.9455 | 4.0476 | 4.0861 | 5.4248 | 5.8972 | 6.1600 |
| (0, 0.375, −0.375) | 3.9175 | 4.0937 | 4.1725 | 5.8107 | 5.9018 | 6.0778 |
| (0, 0.5, 0.25) | 3.9524 | 4.1126 | 4.1716 | 5.8212 | 5.9233 | 6.1274 |
| (0, 0.375, 0.375) | 3.9348 | 4.0842 | 4.1715 | 5.8456 | 5.9381 | 6.1201 |
| (0.083, 0.5, −0.375) | 3.9327 | 4.0719 | 4.1698 | 5.8331 | 5.9421 | 6.1329 |
| (0.083, 0.375, 0.375) | 3.9221 | 4.0835 | 4.1693 | 5.8710 | 5.9367 | 6.1295 |
| (0, 0.062, −0.062) | 3.9444 | 4.0536 | 4.0904 | 5.4297 | 5.8948 | 6.1501 |
| (0.042, 0, −0.062) | 3.9386 | 4.0420 | 4.0876 | 5.4303 | 5.8981 | 6.1570 |
| (0.083, 0.375, −0.375) | 3.9221 | 4.0789 | 4.1661 | 5.8080 | 5.9204 | 6.0983 |
| (0.042, −0.062, 0) | 3.9511 | 4.0384 | 4.0912 | 5.4322 | 5.8998 | 6.1664 |
| (0, 0.375, 0.25) | 3.9567 | 4.0926 | 4.1635 | 5.8345 | 5.9386 | 6.1324 |
| (0.083, 0.5, −0.25) | 3.9522 | 4.0807 | 4.1613 | 5.8203 | 5.9428 | 6.1393 |
| (0, 0.375, −0.25) | 3.9356 | 4.1088 | 4.1610 | 5.7572 | 5.8996 | 6.0817 |
| (0.083, 0.5, 0.25) | 3.9450 | 4.1022 | 4.1600 | 5.8523 | 5.9264 | 6.1210 |
| (0, 0.5, 0.125) | 3.9664 | 4.1266 | 4.1592 | 5.8215 | 5.9218 | 6.1405 |
| (0.083, 0.375, 0.25) | 3.9407 | 4.1007 | 4.1576 | 5.8700 | 5.9394 | 6.1374 |
| (0, 0.375, 0.125) | 3.9694 | 4.1066 | 4.1556 | 5.8027 | 5.9327 | 6.1430 |
| (0.083, 0.375, −0.25) | 3.9330 | 4.0914 | 4.1546 | 5.7660 | 5.9197 | 6.1002 |
| (0.083, 0.5, −0.125) | 3.9663 | 4.0961 | 4.1539 | 5.8263 | 5.9367 | 6.1428 |
| (0, 0.5, 0) | 3.9713 | 4.1327 | 4.1538 | 5.8256 | 5.9202 | 6.1474 |
| (0.083, −0.375, 0.375) | 3.9041 | 4.0618 | 4.1531 | 5.8465 | 5.9110 | 6.0883 |
| (0.042, −0.062, 0.062) | 3.9469 | 4.0383 | 4.0873 | 5.4454 | 5.8972 | 6.1558 |
| (0, 0.375, 0) | 3.9693 | 4.1212 | 4.1476 | 5.7568 | 5.9245 | 6.1382 |
| (0, 0.375, −0.125) | 3.9557 | 4.1255 | 4.1461 | 5.7337 | 5.9110 | 6.1098 |
| (0.083, 0.375, −0.125) | 3.9447 | 4.1068 | 4.1461 | 5.7577 | 5.9269 | 6.1281 |
| (0.083, 0.5, 0) | 3.9717 | 4.1138 | 4.1455 | 5.8410 | 5.9280 | 6.1391 |
| (0.083, −0.375, 0.25) | 3.9299 | 4.0802 | 4.1453 | 5.7907 | 5.9054 | 6.0914 |
| (0.167, 0.5, 0.5) | 3.8768 | 4.0171 | 4.1450 | 5.8886 | 5.9702 | 6.1332 |
| (0.083, 0.375, 0.125) | 3.9501 | 4.1185 | 4.1440 | 5.8405 | 5.9389 | 6.1483 |
| (0.083, 0.5, 0.125) | 3.9653 | 4.1210 | 4.1430 | 5.8473 | 5.9258 | 6.1303 |
| (0.083, 0.25, −0.375) | 3.9108 | 4.0622 | 4.1418 | 5.7812 | 5.9007 | 6.0317 |
| (0.083, 0.375, 0) | 3.9515 | 4.1185 | 4.1417 | 5.7909 | 5.9356 | 6.1516 |
| (0, 0.25, 0.5) | 3.9117 | 4.0524 | 4.1386 | 5.8447 | 5.9383 | 6.0510 |
| (0.167, 0.5, −0.25) | 3.9394 | 4.0062 | 4.1375 | 5.8518 | 5.9771 | 6.1388 |
| (0, 0.25, −0.375) | 3.9022 | 4.0679 | 4.1375 | 5.7897 | 5.8833 | 6.0263 |
| (0.083, −0.375, 0) | 3.9788 | 4.0881 | 4.1371 | 5.7648 | 5.9275 | 6.1244 |
| (0, 0.25, 0.25) | 3.9636 | 4.0517 | 4.1349 | 5.7860 | 5.9441 | 6.1234 |
| (0.083, 0, 0) | 3.9353 | 4.0260 | 4.0831 | 5.4626 | 5.9028 | 6.1771 |
| (0.083, −0.375, 0.125) | 3.9620 | 4.0959 | 4.1345 | 5.7537 | 5.9166 | 6.1090 |
| (0.167, 0.5, 0.25) | 3.9279 | 4.0645 | 4.1328 | 5.9004 | 5.9515 | 6.1250 |
| (0, 0.25, −0.25) | 3.9154 | 4.0851 | 4.1325 | 5.6686 | 5.8803 | 6.0494 |
| (0, 0.25, 0.125) | 3.9748 | 4.0719 | 4.1321 | 5.6906 | 5.9322 | 6.1408 |
| (0.083, 0.25, −0.25) | 3.9100 | 4.0777 | 4.1316 | 5.6847 | 5.8960 | 6.0503 |
| (0, 0.125, 0) | 3.9591 | 4.0647 | 4.0996 | 5.4680 | 5.9022 | 6.1540 |
| (0.167, 0.5, 0) | 3.9745 | 4.0574 | 4.1280 | 5.8816 | 5.9470 | 6.1269 |
| (0, 0, 0.125) | 3.9360 | 4.0469 | 4.0775 | 5.4699 | 5.8984 | 6.1356 |
| (0.167, 0.25, 0.5) | 3.9158 | 4.0297 | 4.1273 | 5.8805 | 5.9490 | 6.1157 |
| (0, 0.25, 0) | 3.9686 | 4.0941 | 4.1265 | 5.6095 | 5.9157 | 6.1336 |
| (0, 0.25, −0.125) | 3.9442 | 4.1014 | 4.1234 | 5.5969 | 5.8955 | 6.0926 |
| (0.083, 0.25, 0) | 3.9434 | 4.1005 | 4.1221 | 5.6677 | 5.9242 | 6.1475 |
| (0.083, 0.25, −0.125) | 3.9271 | 4.0962 | 4.1212 | 5.6386 | 5.9069 | 6.0973 |
| (0.083, −0.25, −0.125) | 3.9819 | 4.0297 | 4.1188 | 5.6866 | 5.9351 | 6.1222 |
| (0.083, −0.25, 0) | 3.9767 | 4.0488 | 4.1178 | 5.6198 | 5.9200 | 6.1301 |
| (0.167, 0.25, 0) | 3.8975 | 4.0619 | 4.1164 | 5.7701 | 5.9437 | 6.1536 |
| (0.167, 0.25, −0.25) | 3.8949 | 4.0259 | 4.1141 | 5.7556 | 5.9288 | 6.0829 |
| (0.083, −0.25, 0.125) | 3.9543 | 4.0530 | 4.1131 | 5.6282 | 5.9041 | 6.1062 |
| (0.083, −0.25, 0.25) | 3.9210 | 4.0406 | 4.1113 | 5.7185 | 5.8905 | 6.0735 |
| (0, 0.125, −0.125) | 3.9332 | 4.0665 | 4.0962 | 5.4877 | 5.8895 | 6.1094 |
| (0.167, 0.25, 0.25) | 3.9171 | 4.0748 | 4.1091 | 5.8993 | 5.9640 | 6.1531 |
| (0.083, 0, −0.125) | 3.9113 | 4.0273 | 4.0822 | 5.4903 | 5.9025 | 6.1272 |
| (0.083, −0.125, 0) | 3.9575 | 4.0173 | 4.0944 | 5.4964 | 5.9081 | 6.1581 |
| (0.167, −0.25, 0) | 3.9753 | 3.9827 | 4.0989 | 5.6937 | 5.9361 | 6.1425 |
| (0.083, 0.125, −0.25) | 3.8962 | 4.0487 | 4.0976 | 5.6172 | 5.8922 | 6.0443 |
| (0.083, 0.125, −0.125) | 3.9132 | 4.0624 | 4.0960 | 5.5271 | 5.8961 | 6.1057 |
| (0, 0.125, 0.125) | 3.9656 | 4.0462 | 4.0959 | 5.5540 | 5.9160 | 6.1445 |
| (0.083, 0.125, 0.125) | 3.9463 | 4.0519 | 4.0946 | 5.6322 | 5.9226 | 6.1714 |
| (0.167, −0.25, −0.25) | 3.9206 | 3.9800 | 4.0944 | 5.8236 | 5.9673 | 6.0949 |
| (0.083, 0.125, 0) | 3.9411 | 4.0665 | 4.0937 | 5.5347 | 5.9085 | 6.1627 |
| (0, 0.125, 0.25) | 3.9618 | 4.0141 | 4.0926 | 5.6965 | 5.9327 | 6.1025 |
| (0.333, 0.25, 0) | 3.8705 | 3.9519 | 4.0908 | 5.9345 | 6.0118 | 6.1330 |
| (0.333, 0.5, 0) | 3.9238 | 3.9872 | 4.0908 | 5.9519 | 5.9975 | 6.1409 |
| (0.083, −0.125, −0.125) | 3.9485 | 4.0189 | 4.0901 | 5.5556 | 5.9198 | 6.1310 |
| (0.167, 0.125, 0) | 3.9022 | 4.0256 | 4.0901 | 5.6674 | 5.9267 | 6.1737 |
| (0.333, 0.5, 0.25) | 3.8637 | 3.9859 | 4.0892 | 5.9668 | 6.0281 | 6.1675 |
| (0.167, 0.125, −0.125) | 3.8807 | 4.0119 | 4.0887 | 5.6435 | 5.9163 | 6.1175 |
| (0.333, 0.25, 0.5) | 3.8246 | 3.9605 | 4.0882 | 5.9879 | 6.0103 | 6.1777 |
| (0, 0.125, −0.25) | 3.9008 | 4.0559 | 4.0882 | 5.6093 | 5.8830 | 6.0524 |
| (0, 0.125, −0.375) | 3.8967 | 4.0315 | 4.0868 | 5.7751 | 5.8971 | 6.0097 |
| (0.083, −0.125, 0.125) | 3.9435 | 4.0128 | 4.0835 | 5.5434 | 5.8999 | 6.1290 |
| (0.333, 0.5, 0.5) | 3.7587 | 3.9286 | 4.0816 | 5.9918 | 6.0514 | 6.1511 |
| (0.333, 0.5, −0.25) | 3.7968 | 3.9510 | 4.0813 | 5.9613 | 6.0356 | 6.1229 |
| (0.167, −0.25, 0.25) | 3.8944 | 3.9750 | 4.0805 | 5.8121 | 5.9259 | 6.1103 |
| (0.167, −0.125, 0) | 3.9273 | 3.9621 | 4.0779 | 5.6063 | 5.9251 | 6.1777 |
| (0.167, −0.25, 0.5) | 3.8754 | 3.9544 | 4.0770 | 5.8974 | 6.0172 | 6.0939 |
| (0.333, 0.25, 0.25) | 3.9130 | 3.9995 | 4.0756 | 5.9899 | 6.0260 | 6.1759 |
| (0.083, −0.125, −0.25) | 3.9290 | 4.0137 | 4.0754 | 5.6854 | 5.9393 | 6.0788 |
| (0.333, −0.25, −0.25) | 3.8310 | 3.9594 | 4.0752 | 5.9711 | 6.0031 | 6.1321 |
| (0.167, 0, −0.125) | 3.8791 | 3.9790 | 4.0746 | 5.5987 | 5.9170 | 6.1368 |
| (0.5, 0.5, 0) | 3.9327 | 3.9814 | 4.0728 | 5.9644 | 6.0188 | 6.1712 |
| (0.167, 0, 0) | 3.9039 | 3.9778 | 4.0719 | 5.5979 | 5.9200 | 6.1980 |
| (0.5, 0.25, 0.25) | 3.8562 | 3.9698 | 4.0719 | 5.9993 | 6.0535 | 6.1794 |
| (0.083, −0.125, 0.25) | 3.9197 | 3.9987 | 4.0713 | 5.6799 | 5.8964 | 6.0815 |
| (0.333, 0.25, −0.25) | 3.8004 | 3.9368 | 4.0710 | 5.9270 | 6.0078 | 6.1279 |
| (0.083, 0, 0.125) | 3.9390 | 4.0174 | 4.0704 | 5.5463 | 5.9074 | 6.1603 |
| (0.083, −0.125, 0.375) | 3.9165 | 3.9746 | 4.0672 | 5.8281 | 5.9272 | 6.0418 |
| (0.25, 0, −0.125) | 3.8769 | 3.9178 | 4.0672 | 5.7519 | 5.9374 | 6.1562 |
| (0.333, −0.25, 0) | 3.8892 | 3.9655 | 4.0659 | 5.8983 | 5.9820 | 6.1990 |
| (0, 0, 0.5) | 3.9338 | 3.9622 | 4.0657 | 5.8399 | 5.9800 | 6.0566 |
| (0.167, 0, −0.25) | 3.8922 | 3.9886 | 4.0640 | 5.6867 | 5.9280 | 6.0695 |
| (0, 0, 0.375) | 3.9192 | 3.9916 | 4.0637 | 5.7827 | 5.9384 | 6.0306 |
| (0.25, −0.125, 0) | 3.8727 | 3.9399 | 4.0633 | 5.7530 | 5.9487 | 6.2093 |
| (0.25, 0, 0) | 3.8959 | 3.9230 | 4.0628 | 5.7622 | 5.9442 | 6.2097 |
| (0.083, 0, 0.25) | 3.9358 | 3.9905 | 4.0625 | 5.6995 | 5.9181 | 6.1118 |
| (0.5, 0.5, 0.25) | 3.8060 | 3.9680 | 4.0622 | 5.9898 | 6.0533 | 6.1694 |
| (0.5, 0.25, 0.5) | 3.7918 | 3.9155 | 4.0620 | 6.0209 | 6.0913 | 6.1691 |
| (0.5, 0, 0.5) | 3.8393 | 3.9252 | 4.0619 | 6.0018 | 6.1248 | 6.1463 |
| (0.167, −0.125, 0.125) | 3.9264 | 3.9430 | 4.0619 | 5.6678 | 5.9269 | 6.1605 |
| (0, 0, 0.25) | 3.9169 | 4.0323 | 4.0614 | 5.6210 | 5.9065 | 6.0745 |
| (0.083, 0, −0.25) | 3.8952 | 4.0339 | 4.0611 | 5.6150 | 5.9121 | 6.0594 |
| (0.333, 0, −0.25) | 3.8617 | 3.9058 | 4.0602 | 5.9277 | 5.9778 | 6.1269 |
| (0.167, 0, 0.125) | 3.9179 | 3.9807 | 4.0570 | 5.6847 | 5.9313 | 6.1983 |
| (0.5, 0.25, 0) | 3.9139 | 3.9458 | 4.0555 | 5.9549 | 6.0291 | 6.2035 |
| (0.5, 0.5, 0.5) | 3.7536 | 3.9090 | 4.0531 | 6.0284 | 6.0944 | 6.1766 |
| (0.333, 0, 0) | 3.8772 | 3.9254 | 4.0513 | 5.9004 | 5.9672 | 6.2010 |
| (0.083, 0, −0.375) | 3.8935 | 4.0246 | 4.0470 | 5.7737 | 5.9401 | 6.0130 |
| (0.333, −0.25, 0.5) | 3.8057 | 3.9098 | 4.0440 | 6.0130 | 6.0620 | 6.1521 |
| (0.25, −0.125, 0.125) | 3.8689 | 3.9309 | 4.0437 | 5.8088 | 5.9629 | 6.1949 |
| (0.333, 0, 0.5) | 3.8820 | 3.9409 | 4.0422 | 5.9989 | 6.0499 | 6.1303 |
| (0.167, 0, 0.25) | 3.9213 | 3.9797 | 4.0400 | 5.8114 | 5.9514 | 6.1683 |
| (0.333, −0.25, 0.25) | 3.8579 | 3.9130 | 4.0361 | 5.9571 | 6.0223 | 6.1869 |
| (0.5, 0.25, −0.25) | 3.8298 | 3.9351 | 4.0287 | 5.9673 | 6.0686 | 6.1782 |
| (0.167, 0, 0.5) | 3.9066 | 4.0020 | 4.0272 | 5.8981 | 5.9840 | 6.0624 |
| (0.5, 0, 0.25) | 3.8702 | 3.9415 | 4.0266 | 5.9738 | 6.0738 | 6.1804 |
| (0.5, 0, 0) | 3.8862 | 3.9526 | 4.0261 | 5.9589 | 6.0208 | 6.2401 |
| (0.333, 0, 0.25) | 3.9131 | 3.9556 | 4.0007 | 5.9741 | 6.0169 | 6.2137 |

BoltzTraP2 returned 4.1883 eV for the valence band's top and 5.4091 eV for the conduction band's bottom. Their difference is a gap of 1.221 eV, against 1.189 eV in the run that relaxed the cell, which had rVV10 and other settings. A semilocal gap is too narrow, and a hybrid functional widens it by mixing in exact exchange. In separate runs in our DFT code, the dielectric-dependent hybrid of r²SCAN made this state's gap 0.800 eV wider than r²SCAN did, so for transport the two sides were moved that much further apart. That matters only for carriers that heat excites across it, and leaves the masses as they are.

A series can swing between its points, so 40 further k-points beside the edges were calculated and kept out of the fit:

| k | V1 calculated | V1 fitted | C1 calculated | C1 fitted |
| --- | --- | --- | --- | --- |
| (0.012, −0.007, 0.011) | 4.0890 | 4.0890 | 5.4109 | 5.4109 |
| (0.009, 0.039, −0.028) | 4.0900 | 4.0900 | 5.4161 | 5.4160 |
| (−0.032, 0.024, 0.071) | 4.0871 | 4.0869 | 5.4351 | 5.4351 |
| (−0.059, 0.102, −0.057) | 4.0912 | 4.0911 | 5.4698 | 5.4699 |
| (0.012, −0.007, 0.261) | 4.0625 | 4.0616 | 5.6406 | 5.6412 |
| (0.009, 0.039, 0.222) | 4.0696 | 4.0684 | 5.6068 | 5.6062 |
| (−0.032, 0.024, 0.321) | 4.0582 | 4.0583 | 5.7147 | 5.7163 |
| (−0.059, 0.102, 0.193) | 4.0792 | 4.0792 | 5.5969 | 5.5964 |
| (0.012, 0.243, 0.011) | 4.1255 | 4.1254 | 5.6098 | 5.6098 |
| (0.009, 0.289, −0.028) | 4.1325 | 4.1331 | 5.6513 | 5.6512 |
| (−0.032, 0.274, 0.071) | 4.1328 | 4.1329 | 5.6719 | 5.6718 |
| (−0.059, 0.352, −0.057) | 4.1361 | 4.1359 | 5.7208 | 5.7211 |
| (0.012, 0.243, −0.489) | 4.1385 | 4.1377 | 5.8433 | 5.8418 |
| (0.009, 0.289, 0.472) | 4.1540 | 4.1537 | 5.8467 | 5.8471 |
| (−0.032, 0.274, −0.429) | 4.1389 | 4.1399 | 5.8371 | 5.8344 |
| (−0.059, 0.352, 0.443) | 4.1550 | 4.1558 | 5.8494 | 5.8514 |
| (0.012, 0.243, −0.239) | 4.1309 | 4.1309 | 5.6529 | 5.6527 |
| (0.009, 0.289, −0.278) | 4.1466 | 4.1468 | 5.7156 | 5.7158 |
| (−0.032, 0.274, −0.179) | 4.1299 | 4.1293 | 5.6475 | 5.6470 |
| (−0.059, 0.352, −0.307) | 4.1520 | 4.1521 | 5.7947 | 5.7942 |
| (0.012, 0.493, 0.011) | 4.1536 | 4.1536 | 5.8261 | 5.8261 |
| (0.009, −0.461, −0.028) | 4.1544 | 4.1541 | 5.8208 | 5.8207 |
| (−0.032, −0.476, 0.071) | 4.1552 | 4.1553 | 5.8166 | 5.8167 |
| (−0.059, −0.398, −0.057) | 4.1473 | 4.1471 | 5.8145 | 5.8148 |
| (0.012, 0.493, 0.261) | 4.1727 | 4.1727 | 5.8269 | 5.8269 |
| (0.009, −0.461, 0.222) | 4.1665 | 4.1658 | 5.8049 | 5.8047 |
| (−0.032, −0.476, 0.321) | 4.1765 | 4.1767 | 5.8163 | 5.8163 |
| (−0.059, −0.398, 0.193) | 4.1557 | 4.1556 | 5.7643 | 5.7643 |
| (0.012, 0.493, −0.489) | 4.1881 | 4.1881 | 5.8404 | 5.8404 |
| (0.009, −0.461, 0.472) | 4.1866 | 4.1865 | 5.8397 | 5.8400 |
| (−0.032, −0.476, −0.429) | 4.1856 | 4.1856 | 5.8448 | 5.8446 |
| (−0.059, −0.398, 0.443) | 4.1776 | 4.1773 | 5.8315 | 5.8315 |
| (0.178, −0.007, 0.011) | 4.0692 | 4.0692 | 5.6231 | 5.6229 |
| (0.175, 0.039, −0.028) | 4.0758 | 4.0758 | 5.6195 | 5.6194 |
| (0.135, 0.024, 0.071) | 4.0709 | 4.0711 | 5.5898 | 5.5900 |
| (0.108, 0.102, −0.057) | 4.0900 | 4.0892 | 5.5333 | 5.5335 |
| (0.178, 0.493, −0.489) | 4.1408 | 4.1407 | 5.8925 | 5.8929 |
| (0.175, −0.461, 0.472) | 4.1359 | 4.1357 | 5.9005 | 5.8995 |
| (0.135, −0.476, −0.429) | 4.1529 | 4.1527 | 5.8617 | 5.8619 |
| (0.108, −0.398, 0.443) | 4.1506 | 4.1507 | 5.8678 | 5.8700 |

Over all the bands, weighted by how near each level is to its edge, the root mean square miss is 0.8 meV. The series doesn't overshoot the calculated edges.

### Valleys and band edges

A valley is a minimum of a band's distance from the gap. Minima with a barrier of under 15 meV between them count as one valley, which is placed at a point of symmetry if it holds one, and its depth is that of its lowest point. These lie within 0.3 eV of their edge. Copies are those that symmetry makes, less any that are joined in that way, and more copies or bands hold more carriers at the same energy.

| Carriers | k | Depth (eV) | Copies | Bands |
| --- | --- | --- | --- | --- |
| holes | (0, 0.5, 0.5) | 0.000 | 1 | 1 |
| holes | (0, 0.5, 0) | 0.056 | 1 | 1 |
| holes | (0.146, −0.333, −0.028) | 0.201 | 2 | 1 |
| electrons | (0, 0, 0) | 0.000 | 1 | 1 |

The highest valence band is 0.19 eV wide among the calculated points, and the lowest conduction band 0.62 eV.

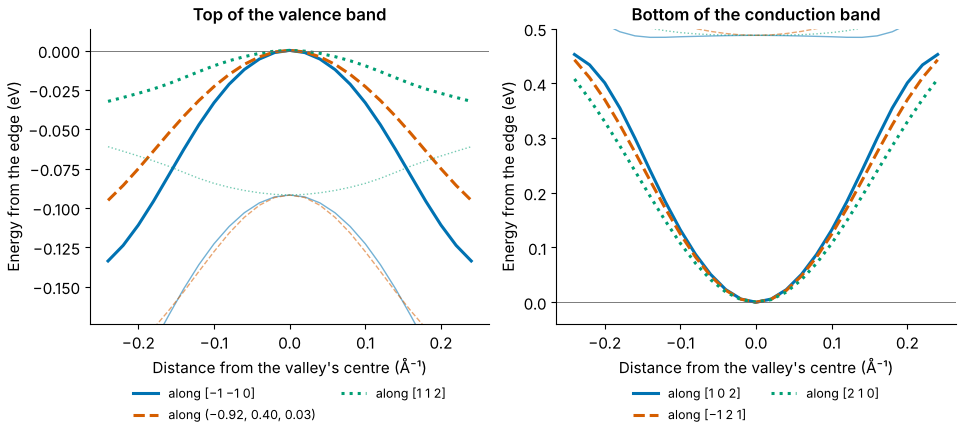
The interpolated bands of AlAg10B5Se6S8 (F2) near each edge, in r²SCAN, along the three principal axes of that side's conductivity. Thick lines are the band at the edge, and thin ones any of the next three that come into view. The two panels have their own scales.

The band at the holes' edge, in eV from that edge, through k = (0, 0.5, 0.5):

| Distance (Å⁻¹) | Along [−1 −1 0] | Along (−0.92, 0.40, 0.03) | Along [1 1 2] |
| --- | --- | --- | --- |
| −0.24 | −0.1337 | −0.0952 | −0.0323 |
| −0.22 | −0.1238 | −0.0857 | −0.0298 |
| −0.20 | −0.1109 | −0.0751 | −0.0272 |
| −0.18 | −0.0958 | −0.0639 | −0.0244 |
| −0.16 | −0.0794 | −0.0526 | −0.0211 |
| −0.14 | −0.0629 | −0.0418 | −0.0173 |
| −0.12 | −0.0472 | −0.0318 | −0.0134 |
| −0.10 | −0.0332 | −0.0229 | −0.0097 |
| −0.08 | −0.0214 | −0.0152 | −0.0065 |
| −0.06 | −0.0121 | −0.0088 | −0.0039 |
| −0.04 | −0.0054 | −0.0040 | −0.0018 |
| −0.02 | −0.0013 | −0.0009 | −0.0004 |
| 0.00 | 0.0001 | 0.0001 | 0.0001 |
| 0.02 | −0.0013 | −0.0009 | −0.0004 |
| 0.04 | −0.0054 | −0.0040 | −0.0018 |
| 0.06 | −0.0121 | −0.0088 | −0.0039 |
| 0.08 | −0.0214 | −0.0152 | −0.0065 |
| 0.10 | −0.0332 | −0.0229 | −0.0097 |
| 0.12 | −0.0472 | −0.0318 | −0.0134 |
| 0.14 | −0.0629 | −0.0418 | −0.0173 |
| 0.16 | −0.0794 | −0.0526 | −0.0211 |
| 0.18 | −0.0958 | −0.0639 | −0.0244 |
| 0.20 | −0.1109 | −0.0751 | −0.0272 |
| 0.22 | −0.1238 | −0.0857 | −0.0298 |
| 0.24 | −0.1337 | −0.0952 | −0.0323 |

Its rise is its mean move away from the gap at ±0.04 Å⁻¹, and a parabola has m/mₑ = 3.81 eV Å² × k² over that rise. These masses are the fitted series' at this one point, and the next section's average over all the warm carriers.

| Along | Rise (meV) | Mass (mₑ) |
| --- | --- | --- |
| [−1 −1 0] | 5.50 | 1.1 |
| (−0.92, 0.40, 0.03) | 4.10 | 1.5 |
| [1 1 2] | 1.90 | 3.2 |

The band at the electrons' edge, in eV from that edge, through k = (0, 0, 0):

| Distance (Å⁻¹) | Along [1 0 2] | Along [−1 2 1] | Along [2 1 0] |
| --- | --- | --- | --- |
| −0.24 | 0.4528 | 0.4431 | 0.4080 |
| −0.22 | 0.4338 | 0.4104 | 0.3709 |
| −0.20 | 0.4010 | 0.3703 | 0.3299 |
| −0.18 | 0.3549 | 0.3241 | 0.2857 |
| −0.16 | 0.2996 | 0.2740 | 0.2398 |
| −0.14 | 0.2408 | 0.2223 | 0.1936 |
| −0.12 | 0.1838 | 0.1716 | 0.1489 |
| −0.10 | 0.1321 | 0.1244 | 0.1075 |
| −0.08 | 0.0875 | 0.0826 | 0.0711 |
| −0.06 | 0.0508 | 0.0479 | 0.0411 |
| −0.04 | 0.0230 | 0.0217 | 0.0185 |
| −0.02 | 0.0058 | 0.0055 | 0.0047 |
| 0.00 | 0.0000 | 0.0000 | 0.0000 |
| 0.02 | 0.0058 | 0.0055 | 0.0047 |
| 0.04 | 0.0230 | 0.0217 | 0.0185 |
| 0.06 | 0.0508 | 0.0479 | 0.0411 |
| 0.08 | 0.0875 | 0.0826 | 0.0711 |
| 0.10 | 0.1321 | 0.1244 | 0.1075 |
| 0.12 | 0.1838 | 0.1716 | 0.1489 |
| 0.14 | 0.2408 | 0.2223 | 0.1936 |
| 0.16 | 0.2996 | 0.2740 | 0.2398 |
| 0.18 | 0.3549 | 0.3241 | 0.2857 |
| 0.20 | 0.4010 | 0.3703 | 0.3299 |
| 0.22 | 0.4338 | 0.4104 | 0.3709 |
| 0.24 | 0.4528 | 0.4431 | 0.4080 |

Its rises and masses are found in the same way.

| Along | Rise (meV) | Mass (mₑ) |
| --- | --- | --- |
| [1 0 2] | 23.00 | 0.27 |
| [−1 2 1] | 21.70 | 0.28 |
| [2 1 0] | 18.50 | 0.33 |

### Effective masses

The mass that counts for conduction averages over every valley and band that the carriers occupy. With one time τ between collisions, σ = ne²τ/m, so the calculated σ/τ and n give the tensor 1/m without any knowledge of τ.

For holes at 300 K, BoltzTraP2 returned these densities and conductivities, with σ/τ in 10¹⁶ S/(m s):

| Fermi level into the band (eV) | Holes per cm³ | xx | xy | xz | yy | yz | zz |
| --- | --- | --- | --- | --- | --- | --- | --- |
| −0.230 | 1.45×10¹⁶ | 0.0180 | 0.0021 | −0.0009 | 0.0220 | −0.0012 | 0.0033 |
| −0.210 | 3.14×10¹⁶ | 0.0390 | 0.0046 | −0.0020 | 0.0477 | −0.0025 | 0.0072 |
| −0.190 | 6.81×10¹⁶ | 0.0845 | 0.0099 | −0.0044 | 0.1034 | −0.0055 | 0.0157 |
| −0.170 | 1.48×10¹⁷ | 0.1830 | 0.0214 | −0.0095 | 0.2241 | −0.0120 | 0.0340 |
| −0.150 | 3.20×10¹⁷ | 0.3965 | 0.0464 | −0.0206 | 0.4854 | −0.0259 | 0.0737 |
| −0.130 | 6.92×10¹⁷ | 0.8584 | 0.1005 | −0.0446 | 1.0509 | −0.0561 | 0.1595 |
| −0.110 | 1.50×10¹⁸ | 1.8555 | 0.2171 | −0.0964 | 2.2719 | −0.1210 | 0.3445 |
| −0.090 | 3.23×10¹⁸ | 3.9981 | 0.4672 | −0.2078 | 4.8966 | −0.2600 | 0.7409 |
| −0.070 | 6.94×10¹⁸ | 8.5576 | 0.9977 | −0.4453 | 10.4857 | −0.5532 | 1.5797 |
| −0.050 | 1.48×10¹⁹ | 18.0666 | 2.0964 | −0.9421 | 22.1590 | −1.1532 | 3.3089 |
| −0.030 | 3.07×10¹⁹ | 37.1426 | 4.2724 | −1.9433 | 45.6363 | −2.3115 | 6.7026 |
| −0.010 | 6.19×10¹⁹ | 72.9044 | 8.2703 | −3.8240 | 89.8011 | −4.3261 | 12.8402 |

Between those rows, the 1.0×10¹⁷ holes per cm³ of a net doping of 10¹⁷ have this σ/τ, in the same unit:

```
    0.1241     0.0145    -0.0064
    0.0145     0.1519    -0.0081
   -0.0064    -0.0081     0.0231
```

Dividing by ne²/mₑ = 0.2818, also in that unit, gives 1/m in 1/mₑ:

```
    0.440     0.052    -0.023
    0.052     0.539    -0.029
   -0.023    -0.029     0.082
```

Its principal masses are 1.8 along [1 1 0], 2.4 along (0.92, −0.40, −0.03) and 13 along [1 1 2]. The conductivity mass of grains side by side is their harmonic mean, 2.83 mₑ. The Fermi level lies 0.180 eV from the edge, inside the gap, where one parabolic band of free electrons would hold 2.37×10¹⁶ per cm³. The density-of-states mass is therefore (1.00×10¹⁷/2.37×10¹⁶)^(2/3) = 2.61 mₑ.

With four different tenths of the k-points left out of the fit, though never the two at the edges, the conductivity mass is 2.839, 2.834, 2.842 and 2.822. Its largest change, 0.015 mₑ, is taken as the error from the sampling.

For electrons at 300 K, BoltzTraP2 returned these densities and conductivities, with σ/τ in 10¹⁶ S/(m s):

| Fermi level into the band (eV) | Electrons per cm³ | xx | xy | xz | yy | yz | zz |
| --- | --- | --- | --- | --- | --- | --- | --- |
| −0.151 | 1.21×10¹⁶ | 0.1018 | −0.0085 | 0.0023 | 0.1041 | −0.0015 | 0.1169 |
| −0.131 | 2.63×10¹⁶ | 0.2204 | −0.0185 | 0.0051 | 0.2254 | −0.0032 | 0.2531 |
| −0.111 | 5.68×10¹⁶ | 0.4764 | −0.0399 | 0.0110 | 0.4872 | −0.0069 | 0.5471 |
| −0.091 | 1.22×10¹⁷ | 1.0269 | −0.0861 | 0.0236 | 1.0500 | −0.0149 | 1.1793 |
| −0.071 | 2.62×10¹⁷ | 2.1994 | −0.1844 | 0.0506 | 2.2486 | −0.0321 | 2.5257 |
| −0.051 | 5.55×10¹⁷ | 4.6494 | −0.3900 | 0.1068 | 4.7522 | −0.0683 | 5.3388 |
| −0.031 | 1.15×10¹⁸ | 9.5827 | −0.8045 | 0.2198 | 9.7897 | −0.1428 | 11.0022 |
| −0.011 | 2.27×10¹⁸ | 18.8944 | −1.5888 | 0.4317 | 19.2834 | −0.2891 | 21.6876 |
| +0.009 | 4.23×10¹⁸ | 34.8583 | −2.9385 | 0.7900 | 35.5140 | −0.5573 | 39.9946 |
| +0.029 | 7.29×10¹⁸ | 59.2354 | −5.0113 | 1.3219 | 60.1873 | −1.0097 | 67.9284 |
| +0.049 | 1.16×10¹⁹ | 92.5455 | −7.8683 | 2.0112 | 93.6815 | −1.7181 | 106.0840 |
| +0.069 | 1.72×10¹⁹ | 134.2250 | −11.4882 | 2.7955 | 135.2170 | −2.7677 | 153.8560 |
| +0.089 | 2.40×10¹⁹ | 183.2430 | −15.8160 | 3.5867 | 183.4940 | −4.2564 | 210.1350 |
| +0.109 | 3.22×10¹⁹ | 238.5400 | −20.8085 | 4.3016 | 237.1390 | −6.2857 | 273.7650 |
| +0.129 | 4.16×10¹⁹ | 299.1920 | −26.4588 | 4.8838 | 294.8670 | −8.9570 | 343.6760 |
| +0.149 | 5.23×10¹⁹ | 364.4460 | −32.7817 | 5.3194 | 355.4470 | −12.3562 | 418.8560 |

Between those rows, the 1.0×10¹⁷ electrons per cm³ of a net doping of 10¹⁷ have this σ/τ, in the same unit:

```
    0.8388    -0.0703     0.0193
   -0.0703     0.8577    -0.0122
    0.0193    -0.0122     0.9633
```

Dividing by ne²/mₑ = 0.2818, also in that unit, gives 1/m in 1/mₑ:

```
    2.977    -0.249     0.068
   -0.249     3.044    -0.043
    0.068    -0.043     3.418
```

Its principal masses are 0.29 along [1 0 2], 0.31 along [−1 2 1] and 0.36 along [2 1 0]. The conductivity mass of grains side by side is their harmonic mean, 0.318 mₑ. The Fermi level lies 0.096 eV from the edge, inside the gap, where one parabolic band of free electrons would hold 6.04×10¹⁷ per cm³. The density-of-states mass is therefore (1.00×10¹⁷/6.04×10¹⁷)^(2/3) = 0.301 mₑ.

With four different tenths of the k-points left out of the fit, though never the two at the edges, the conductivity mass is 0.3180, 0.3182, 0.3181 and 0.3178. Its largest change, 3.6×10⁻⁴ mₑ, is taken as the error from the sampling. BoltzTraP2's four fits and sums, for both carriers, took 29 s on 4 CPUs (Intel Xeon).

Hotter carriers reach further from the edge, where a band is no longer a parabola and other valleys begin:

| Carriers | T (K) | Lightest | Middle | Heaviest | Conductivity mass | Density-of-states mass |
| --- | --- | --- | --- | --- | --- | --- |
| holes | 300 | 1.77 | 2.39 | 12.7 | 2.83 | 2.61 |
| holes | 600 | 2.98 | 3.72 | 15.9 | 4.50 | 3.07 |
| holes | 900 | 4.27 | 5.21 | 16.5 | 6.17 | 3.17 |
| electrons | 300 | 0.290 | 0.310 | 0.363 | 0.318 | 0.301 |
| electrons | 600 | 0.333 | 0.360 | 0.424 | 0.368 | 0.325 |
| electrons | 900 | 0.437 | 0.467 | 0.566 | 0.484 | 0.373 |

### The undoped crystal

A band holds carriers as N = 2(m kT/2πħ²)^(3/2) levels at its edge would, with m the density-of-states mass above. Heat then excites nᵢ = √(N_c N_v) exp(−E_g/2kT) of each kind. The gap is 1.221 + 0.800 = 2.021 eV, with the correction from the dielectric-dependent hybrid of r²SCAN, and is kept at its value for atoms at rest. Hybrids differ in how much exact exchange they mix in, and so in the gap. In the calculation of this polymorph's optics, HSE06 widens it by 1.758 − 1.188 = 0.570 eV. That would multiply nᵢ at 300 K by exp((0.800 − 0.570) eV/2kT), which is about 85, and shows how uncertain nᵢ is.

| T (K) | N_c (per cm³) | N_v (per cm³) | E_g/2kT | nᵢ (per cm³) | Fermi level above the valence top (eV) |
| --- | --- | --- | --- | --- | --- |
| 300 | 4.15×10¹⁸ | 1.06×10²⁰ | 39.08 | 223 | 1.052 |
| 600 | 1.31×10¹⁹ | 3.82×10²⁰ | 19.54 | 2.31×10¹¹ | 1.098 |
| 900 | 2.97×10¹⁹ | 7.36×10²⁰ | 13.03 | 3.25×10¹⁴ | 1.135 |

### The Hall effect

With one kind of carrier alone, a Hall measurement gives n/r in place of the carriers' density n. With one time between collisions, the factor r is 1 for a single parabolic band, and departs from it where bands are warped or where light and heavy carriers conduct together. The sums were taken on a mesh of 63×45×45. For each carrier, S is the sum of v²(−∂f/∂E) along an axis, in 1/mₑ, and A is that of the slopes times the band's curvature in the plane of two axes, in 1/mₑ². For a field along axis 3, r₃ = A₁₂/(S₁S₂), and likewise for the others. None is given where the carriers would have to move along an axis with a mass over 3, since they would hop. A time that changes with energy would raise r. The fit and these sums took 16 s on 16 CPUs (Intel Xeon).

For holes, axes 1, 2 and 3 lie along [−1 −1 0], (−0.92, 0.40, 0.03) and [1 1 2].

| T (K) | Per cm³ | S₁ | S₂ | S₃ | A₂₃ | A₁₃ | A₁₂ | r₃ |
| --- | --- | --- | --- | --- | --- | --- | --- | --- |
| 300 | 10¹⁷ | 0.5636 | 0.4186 | 0.07899 | 0.03319 | 0.04476 | 0.2665 | 1.13 |
| 300 | 10¹⁹ | 0.5590 | 0.4153 | 0.07751 | 0.03204 | 0.04309 | 0.2626 | 1.13 |
| 300 | 10²⁰ | 0.5208 | 0.3881 | 0.06772 | 0.02387 | 0.03102 | 0.2316 | 1.15 |
| 600 | 10¹⁷ | 0.3326 | 0.2718 | 0.06284 | 0.009045 | 0.007932 | 0.1267 | 1.40 |
| 600 | 10¹⁹ | 0.3310 | 0.2707 | 0.06273 | 0.008873 | 0.007670 | 0.1257 | 1.41 |
| 600 | 10²⁰ | 0.3165 | 0.2616 | 0.06187 | 0.007451 | 0.005497 | 0.1171 | 1.42 |
| 900 | 10¹⁷ | 0.2242 | 0.2015 | 0.06088 | 0.002064 | 5.148×10⁻⁴ | 0.07374 | 1.64 |
| 900 | 10¹⁹ | 0.2233 | 0.2010 | 0.06086 | 0.002004 | 4.389×10⁻⁴ | 0.07331 | 1.64 |
| 900 | 10²⁰ | 0.2159 | 0.1962 | 0.06068 | 0.001479 | −2.066×10⁻⁴ | 0.06949 | 1.65 |

For electrons, axes 1, 2 and 3 lie along [1 0 2], [−1 2 1] and [2 1 0].

| T (K) | Per cm³ | S₁ | S₂ | S₃ | A₂₃ | A₁₃ | A₁₂ | r₁ | r₂ | r₃ |
| --- | --- | --- | --- | --- | --- | --- | --- | --- | --- | --- |
| 300 | 10¹⁷ | 3.452 | 3.231 | 2.757 | 8.960 | 9.570 | 11.21 | 1.01 | 1.01 | 1.01 |
| 300 | 10¹⁹ | 3.303 | 3.079 | 2.628 | 8.145 | 8.734 | 10.23 | 1.01 | 1.01 | 1.01 |
| 300 | 10²⁰ | 2.524 | 2.255 | 1.907 | 4.360 | 4.892 | 5.766 | 1.02 | 1.02 | 1.01 |
| 600 | 10¹⁷ | 3.002 | 2.773 | 2.365 | 6.846 | 7.403 | 8.679 | 1.04 | 1.04 | 1.04 |
| 600 | 10¹⁹ | 2.899 | 2.668 | 2.275 | 6.371 | 6.915 | 8.109 | 1.05 | 1.05 | 1.05 |
| 600 | 10²⁰ | 2.155 | 1.946 | 1.662 | 3.614 | 4.041 | 4.752 | 1.13 | 1.13 | 1.13 |
| 900 | 10¹⁷ | 2.288 | 2.103 | 1.806 | 4.629 | 5.059 | 5.934 | 1.22 | 1.22 | 1.23 |
| 900 | 10¹⁹ | 2.205 | 2.023 | 1.739 | 4.349 | 4.764 | 5.589 | 1.24 | 1.24 | 1.25 |
| 900 | 10²⁰ | 1.619 | 1.480 | 1.289 | 2.658 | 2.962 | 3.477 | 1.41 | 1.42 | 1.45 |

### Limits

A mass's error bar is its largest change when a tenth of the k-points is left out of the fit. That covers the sampling alone, and not the functional or the model. Along [1 1 2] the holes' mass is over 3, so their motion that way would be by hopping, and band transport's values along it aren't to be believed. Spin–orbit coupling is left out of F2-1, though heavy elements make up much of a band edge in the run that relaxed the cell, so that side's mass is uncertain. No Boltzmann mobility is given. It would need the static permittivity and the elastic constants of this cell from DFT. Whether the crystal can be doped is a question for its defects.

## Thermoelectric transport in AlAg10B5Se6S8 (F2)

The bands are VASP's, in r²SCAN, with a Hubbard U where the polymorph has one.

The values are those of one ordering, F2-1, which stands for 94% of the polymorph at 300 K. The other orderings are left out, and so is the scattering by disorder. The bands, and any rates of scattering, are those of the calculation of the carriers.

### From the bands alone

The Seebeck coefficient S is the mean entropy that a carrier takes with it, over its charge. It depends on how the time between collisions changes with energy, and not on its size, so with few carriers, all of one kind, the bands nearly settle it. Rigid bands are filled to each doping. Two simple models show how much it hangs on the scattering: one time for all carriers, and a rate in proportion to the density of states, as sound waves give. σ/τ is the conductivity for each second of that one time. A mean S is tr(σS)/tr σ, in which each direction counts by its conductivity, so off-diagonal terms can put it outside the three entries shown. The second model's rate can turn the sign of S, which is that model's doing and no prediction. Where heat excites about as many carriers as the doping gives, electrons and holes cancel in S, which then hangs on the gap and on the ratio of their times.

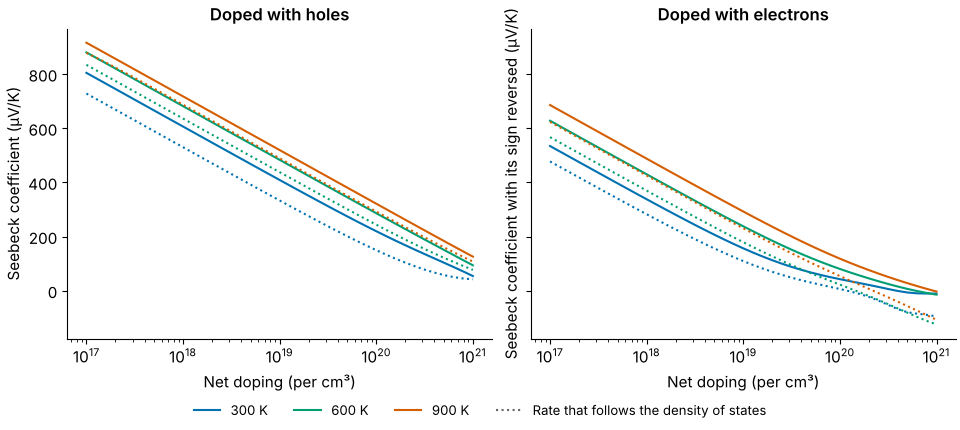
The Seebeck coefficient of AlAg10B5Se6S8 (F2) from its bands alone, for grains side by side. Solid lines give every carrier the same time between collisions, and dotted ones a rate of scattering in proportion to the density of states.

With holes, BoltzTraP2's sums give the following, with S in μV/K:

| T (K) | Net doping per cm³ | Fermi level into the band (eV) | S xx | S yy | S zz | Mean S | Mean S in the second model | σ/τ (S/(m s)) |
| --- | --- | --- | --- | --- | --- | --- | --- | --- |
| 300 | 10¹⁷ | −0.180 | +808 | +804 | +799 | +805 | +728 | 9.97×10¹⁴ |
| 300 | 3×10¹⁷ | −0.152 | +713 | +709 | +704 | +710 | +633 | 2.99×10¹⁵ |
| 300 | 10¹⁸ | −0.120 | +610 | +605 | +601 | +606 | +530 | 9.96×10¹⁵ |
| 300 | 3×10¹⁸ | −0.092 | +515 | +511 | +507 | +512 | +436 | 2.98×10¹⁶ |
| 300 | 10¹⁹ | −0.060 | +412 | +408 | +405 | +409 | +333 | 9.88×10¹⁶ |
| 300 | 3×10¹⁹ | −0.031 | +320 | +314 | +316 | +316 | +242 | 2.91×10¹⁷ |
| 300 | 10²⁰ | +0.005 | +224 | +215 | +233 | +220 | +149 | 9.17×10¹⁷ |
| 300 | 3×10²⁰ | +0.043 | +147 | +128 | +179 | +139 | +80 | 2.41×10¹⁸ |
| 300 | 10²¹ | +0.103 | +67 | +30 | +104 | +54 | +42 | 5.67×10¹⁸ |
| 600 | 10¹⁷ | −0.426 | +887 | +863 | +933 | +880 | +834 | 6.27×10¹⁴ |
| 600 | 3×10¹⁷ | −0.370 | +793 | +768 | +839 | +785 | +739 | 1.88×10¹⁵ |
| 600 | 10¹⁸ | −0.307 | +689 | +665 | +735 | +681 | +636 | 6.27×10¹⁵ |
| 600 | 3×10¹⁸ | −0.250 | +594 | +570 | +641 | +587 | +541 | 1.88×10¹⁶ |
| 600 | 10¹⁹ | −0.188 | +491 | +466 | +537 | +483 | +438 | 6.24×10¹⁶ |
| 600 | 3×10¹⁹ | −0.130 | +396 | +372 | +443 | +389 | +344 | 1.86×10¹⁷ |
| 600 | 10²⁰ | −0.066 | +294 | +268 | +343 | +286 | +244 | 6.01×10¹⁷ |
| 600 | 3×10²⁰ | −0.001 | +201 | +173 | +255 | +193 | +158 | 1.67×10¹⁸ |
| 600 | 10²¹ | +0.086 | +100 | +66 | +161 | +94 | +77 | 4.31×10¹⁸ |
| 900 | 10¹⁷ | −0.691 | +921 | +893 | +977 | +916 | +878 | 4.57×10¹⁴ |
| 900 | 3×10¹⁷ | −0.605 | +827 | +798 | +884 | +821 | +790 | 1.37×10¹⁵ |
| 900 | 10¹⁸ | −0.512 | +723 | +695 | +780 | +718 | +687 | 4.57×10¹⁵ |
| 900 | 3×10¹⁸ | −0.427 | +628 | +600 | +685 | +623 | +593 | 1.37×10¹⁶ |
| 900 | 10¹⁹ | −0.333 | +524 | +496 | +582 | +519 | +489 | 4.56×10¹⁶ |
| 900 | 3×10¹⁹ | −0.247 | +430 | +401 | +487 | +425 | +395 | 1.36×10¹⁷ |
| 900 | 10²⁰ | −0.152 | +326 | +297 | +384 | +321 | +292 | 4.44×10¹⁷ |
| 900 | 3×10²⁰ | −0.060 | +232 | +202 | +291 | +227 | +201 | 1.26×10¹⁸ |
| 900 | 10²¹ | +0.057 | +129 | +95 | +190 | +126 | +107 | 3.48×10¹⁸ |

With four different tenths of the k-points left out of the fit, the mean S at 300 K and 10¹⁹ holes per cm³ is +408.9, +408.0, +408.5 and +408.5.

With electrons, BoltzTraP2's sums give the following, with S in μV/K:

| T (K) | Net doping per cm³ | Fermi level into the band (eV) | S xx | S yy | S zz | Mean S | Mean S in the second model | σ/τ (S/(m s)) |
| --- | --- | --- | --- | --- | --- | --- | --- | --- |
| 300 | 10¹⁷ | −0.096 | −535 | −533 | −535 | −534 | −477 | 8.87×10¹⁵ |
| 300 | 3×10¹⁷ | −0.067 | −441 | −439 | −440 | −440 | −383 | 2.66×10¹⁶ |
| 300 | 10¹⁸ | −0.035 | −338 | −336 | −338 | −338 | −282 | 8.83×10¹⁶ |
| 300 | 3×10¹⁸ | −0.002 | −248 | −246 | −248 | −247 | −194 | 2.62×10¹⁷ |
| 300 | 10¹⁹ | +0.043 | −157 | −155 | −157 | −156 | −109 | 8.46×10¹⁷ |
| 300 | 3×10¹⁹ | +0.104 | −91 | −88 | −92 | −90 | −50 | 2.35×10¹⁸ |
| 300 | 10²⁰ | +0.218 | −46 | −37 | −43 | −42 | −6 | 6.28×10¹⁸ |
| 300 | 3×10²⁰ | +0.360 | −30 | +14 | +1 | −8 | +49 | 1.04×10¹⁹ |
| 300 | 10²¹ | +0.489 | 0 | +52 | +20 | +11 | +95 | 9.37×10¹⁸ |
| 600 | 10¹⁷ | −0.252 | −632 | −622 | −628 | −628 | −567 | 7.65×10¹⁵ |
| 600 | 3×10¹⁷ | −0.195 | −537 | −528 | −534 | −533 | −473 | 2.29×10¹⁶ |
| 600 | 10¹⁸ | −0.132 | −434 | −424 | −430 | −430 | −369 | 7.62×10¹⁶ |
| 600 | 3×10¹⁸ | −0.073 | −341 | −331 | −337 | −337 | −277 | 2.27×10¹⁷ |
| 600 | 10¹⁹ | −0.002 | −243 | −232 | −238 | −238 | −179 | 7.37×10¹⁷ |
| 600 | 3×10¹⁹ | +0.076 | −162 | −148 | −155 | −155 | −98 | 2.06×10¹⁸ |
| 600 | 10²⁰ | +0.193 | −93 | −68 | −78 | −80 | −22 | 5.41×10¹⁸ |
| 600 | 3×10²⁰ | +0.325 | −54 | +1 | −16 | −27 | +46 | 9.05×10¹⁸ |
| 600 | 10²¹ | +0.466 | −6 | +60 | +31 | +15 | +125 | 9.34×10¹⁸ |
| 900 | 10¹⁷ | −0.442 | −697 | −675 | −684 | −686 | −623 | 5.82×10¹⁵ |
| 900 | 3×10¹⁷ | −0.356 | −602 | −580 | −589 | −591 | −529 | 1.74×10¹⁶ |
| 900 | 10¹⁸ | −0.262 | −499 | −477 | −486 | −488 | −425 | 5.80×10¹⁶ |
| 900 | 3×10¹⁸ | −0.176 | −405 | −383 | −392 | −394 | −331 | 1.73×10¹⁷ |
| 900 | 10¹⁹ | −0.078 | −304 | −281 | −290 | −292 | −230 | 5.60×10¹⁷ |
| 900 | 3×10¹⁹ | +0.020 | −218 | −192 | −202 | −204 | −142 | 1.56×10¹⁸ |
| 900 | 10²⁰ | +0.145 | −136 | −102 | −113 | −118 | −54 | 4.12×10¹⁸ |
| 900 | 3×10²⁰ | +0.278 | −79 | −28 | −44 | −53 | +21 | 7.39×10¹⁸ |
| 900 | 10²¹ | +0.437 | −17 | +36 | +17 | +3 | +108 | 8.85×10¹⁸ |

With four different tenths of the k-points left out of the fit, the mean S at 300 K and 10¹⁹ electrons per cm³ is −156.5, −156.5, −156.6 and −156.3.

### Limits

The error bar on a Seebeck coefficient from the bands alone is its largest change when a tenth of the k-points is left out of the fit. That covers the sampling alone, and not the functional or the model. Along [1 1 2] the holes' mass is over 3, so their motion that way would be by hopping, and band transport's values along it aren't to be believed. Spin–orbit coupling is left out of F2-1, though heavy elements make up much of a band edge in the run that relaxed the cell, so that side's mass is uncertain. No power factor is given. It would need the static permittivity and the elastic constants of this cell from DFT. The bands are taken as rigid, and as they are at 0 K. Whether the crystal can be doped so far, or survives these temperatures, isn't decided here.
